# Simulated properties of Li4Fe2SnBr14, polymorph F2

The nominal charges in Li4Fe2SnBr14 are Li +1, Fe +3, Sn +4 and Br -1. A structure search gave the polymorphs and their orderings their names. “The learned potential” is the interatomic potential of that search. Our DFT code, like VASP, is a plane-wave DFT code. r²SCAN+EpsX is a hybrid whose share of exact exchange is set by the crystal's calculated ε∞. These logs supplement a report on the compound, whose other calculations supply the inputs that aren't derived here.

F2-1, one ordering of polymorph F2, as relaxed in r²SCAN+rVV10 with no U, in fractional coordinates:
P-1; a 6.523, b 12.632, c 13.732, α 97.0, β 103.7, γ 95.0
Li 2i 0.296 0.251 0.675
Li 2i 0.989 0.750 0.892
Li 2i 0.559 0.749 0.033
Li 2i 0.725 0.250 0.535
Fe 2i 0.423 0.750 0.761
Fe 2i 0.160 0.251 0.403
Sn 2i 0.868 0.251 0.821
Br 2i 0.933 0.129 0.665
Br 2i 0.200 0.865 0.630
Br 2i 0.196 0.628 0.022
Br 2i 0.608 0.629 0.867
Br 2i 0.223 0.374 0.839
Br 2i 0.513 0.130 0.804
Br 2i 0.063 0.634 0.727
Br 2i 0.655 0.871 0.491
Br 2i 0.359 0.871 0.901
Br 2i 0.765 0.864 0.759
Br 2i 0.903 0.629 0.456
Br 2i 0.502 0.366 0.402
Br 2i 0.929 0.872 0.056
Br 2i 0.666 0.373 0.697
Li has 6 Br at 2.67–2.74 Å; Fe has 6 Br at 2.44–2.69 Å; Sn has 6 Br at 2.61–2.63 Å.
By those neighbours, the Li polyhedra share edges with one another and form chains; the Fe polyhedra share edges with one another and form chains; no two Sn share an anion. All the bonds between cations and anions together form sheets.

A calculation below may use another cell or other axes, or relax the structure again.

## Magnetism of Li4Fe2SnBr14, polymorph F2

These runs look for the magnetic ground state. They fix a Hubbard U, try several fillings of the open shells, and go on to compare spin orders where there are any to compare.

Starting structure, polymorph F2 (state F2-1), as r²SCAN+rVV10 relaxed it
atoms  volume (Å³ an atom)
42     25.791

Our DFT code, linear response in r²SCAN+U, polymorph F2, in a first state, with U in = Fe 4.0 eV, cell repeated 1×1×1
Crystal: 42 atoms, lattice volume = 1083.202 Å³
Fe (atom 8 and its equivalents): n₀ = 5.9449, χ₀ = -0.3023 eV⁻¹, χ = -0.1356 eV⁻¹, U = 4.067 eV
Fe (atom 9 and its equivalents): n₀ = 5.9447, χ₀ = -0.3007 eV⁻¹, χ = -0.1353 eV⁻¹, U = 4.064 eV

Our DFT code, linear response in r²SCAN+U, polymorph F2, in the lowest state of the search below, with U in = Fe 4.07 eV, cell repeated 1×1×1
Crystal: 42 atoms, lattice volume = 1083.202 Å³
Fe (atom 8 and its equivalents): n₀ = 5.9433, χ₀ = -0.3011 eV⁻¹, χ = -0.1354 eV⁻¹, U = 4.065 eV
Fe (atom 9 and its equivalents): n₀ = 5.9431, χ₀ = -0.2995 eV⁻¹, χ = -0.1351 eV⁻¹, U = 4.061 eV
Fe (atom 10 and its equivalents): n₀ = 5.9431, χ₀ = -0.2995 eV⁻¹, χ = -0.1351 eV⁻¹, U = 4.063 eV
Fe (atom 11 and its equivalents): n₀ = 5.9433, χ₀ = -0.3011 eV⁻¹, χ = -0.1354 eV⁻¹, U = 4.065 eV

U by element, polymorph F2. The U used comes from the state before the last search, as the mean over that element's sites, and the last column is how far it moves when recalculated in that search's lowest state
element  U used (eV)  from             change (eV)
Fe       4.07         linear response  -0.01

Occupation-matrix control in r²SCAN+U, polymorph F2, Fe with 5 electrons: 5 of 5 starts converged (the shell has 1 high-spin filling), and the lowest 5 are listed
start                        above lowest (eV an ion)  gap (eV)  moments (μB)
↑ z2 xz yz x2-y2 xy, ↓ none  0.0000                    1.80      Fe |m| 4.01 to 4.01 Br |m| 0.00 to 0.17
↑ z2 xz yz xy, ↓ yz          0.5745                    0.09      Fe |m| 3.40 to 3.40 Br |m| 0.01 to 0.15
↑ z2 xz yz xy, ↓ xy          0.5961                    0.00      Fe |m| 3.40 to 3.40 Br |m| 0.01 to 0.13
↑ xz yz xy, ↓ xz xy          1.9975                    0.90      Fe |m| 0.85 to 0.87
↑ xz yz xy, ↓ yz xy          2.0034                    0.81      Fe |m| 0.85 to 0.86

Our DFT code, U-ramping in r²SCAN+U, polymorph F2 (some columns)
ramp step   1: up U = 0.0000 eV  F+E_penalty+E_count = -109908.52966624 eV  (n_scf = 26, accepted)
ramp step   2: up U = 0.2500 eV  F+E_penalty+E_count = -109908.14157283 eV  (n_scf = 13, accepted)
ramp step   3: up U = 0.5000 eV  F+E_penalty+E_count = -109907.75795265 eV  (n_scf = 12, accepted)
ramp step   4: up U = 1.0000 eV  F+E_penalty+E_count = -109907.00414817 eV  (n_scf = 13, accepted)
ramp step   5: up U = 1.5000 eV  F+E_penalty+E_count = -109906.26813840 eV  (n_scf = 13, accepted)
ramp step   6: up U = 2.2500 eV  F+E_penalty+E_count = -109905.19664306 eV  (n_scf = 14, accepted)
ramp step   7: up U = 3.0000 eV  F+E_penalty+E_count = -109904.16217511 eV  (n_scf = 14, accepted)
ramp step   8: up U = 3.7500 eV  F+E_penalty+E_count = -109903.16172762 eV  (n_scf = 15, accepted)
ramp step   9: up U = 4.0700 eV  F+E_penalty+E_count = -109902.74438981 eV  (n_scf = 14, accepted)

The routes to the ground state at that U, polymorph F2. Each is named for its start, which the run is free to leave. The fillings tried have the nominal charge's count of electrons, or one within an electron of it. Where none of them beat the state that the search began with, an element's lowest filling is that state's
route                          E (eV)         gap (eV)  moments (μB)
lowest of all                  -109902.7555   1.89      Fe -4.01,+4.00,-4.00,+4.01 Br |m| 0.00 to 0.17
each element's lowest filling  -109902.74438  1.8       Fe +4.01,+4.01,+4.01,+4.01 Br |m| 0.00 to 0.17
Our code's search              -109902.7555   1.89      Fe -4.01,+4.00,-4.00,+4.01 Br |m| 0.00 to 0.17
U-ramping                      -109902.74439  1.8       Fe +4.01,+4.01,+4.01,+4.01 Br |m| 0.00 to 0.17

The state that goes on, after relaxation of the cell and atoms in r²SCAN+U+D4, polymorph F2
state      atoms  volume (Å³ an atom)  space group  E (eV)         gap (eV)  moments (μB)
filling 1  42     26.354               P-1          -109906.44061  1.759     Fe +4.02,+4.02,+4.02,+4.02 Br |m| 0.00 to 0.17

The primitive cell to which the supercells and wavevectors below refer, and its spins, polymorph F2
a =   6.5543  -0.0032   0.0016  (Å; length 6.554)
b =  -1.0884  12.7256   0.0186  (Å; length 12.772)
c =  -3.2723  -1.9965  13.2673  (Å; length 13.810)
element  fractional position   moment (μB)
Fe       0.4207 0.7496 0.7561  +4.02
Fe       0.1572 0.2504 0.3983  +4.02
Fe       0.8435 0.7500 0.6016  +4.02
Fe       0.5800 0.2506 0.2438  +4.02

Collinear spin orders in r²SCAN+U, polymorph F2: the lowest 14 of 20, each against parallel spins in its own supercell (rows of the matrix on the primitive cell)
supercell    spins     above parallel (meV a primitive cell)  gap (eV)
100/010/001  udud      -6.598                                 1.80
100/010/002  ududdudu  -5.941                                 1.80
100/020/001  uuuudddd  -4.152                                 1.80
100/020/001  ududdudu  -2.505                                 1.77
110/020/001  uudddduu  0.519                                  1.83
110/020/001  ududdudu  0.814                                  1.82
110/020/001  uuuudddd  0.826                                  1.82
200/010/001  udduduud  0.913                                  1.83
110/020/001  udduduud  1.001                                  1.80
100/010/002  uudududd  1.037                                  1.81
100/010/001  uudu      2.037                                  1.81
100/020/001  uuuddddu  2.509                                  1.83
100/020/001  uududdud  3.399                                  1.81
100/010/001  uuud      3.904                                  1.79

The order that is called the lowest from here on, polymorph F2
udud in 100/010/001

Heisenberg fit, E = −Σ J s·s′ over pairs of unit spins within 9.25 Å, polymorph F2: 20 orders, rms energy 5.793 meV, rms miss of an order that is left out 0.323 meV
pair   distance (Å)  pairs a cell  J (meV)  error (meV)
Fe–Fe  3.88–3.88     4             1.574    0.015
Fe–Fe  6.55–6.55     4             -0.255   0.015
Fe–Fe  7.31–7.32     2             -0.307   0.031
Fe–Fe  7.38–7.38     2             -0.152   0.026
Fe–Fe  7.60–7.60     1             -0.775   0.053
Fe–Fe  8.50–8.51     2             -0.424   0.030
Fe–Fe  8.59–8.60     2             -0.215   0.026
Fe–Fe  9.24–9.25     2             -0.169   0.030

Our DFT code, HSE06, polymorph F2, the lowest order, run in supercell 100/010/002
Crystal: 84 atoms, lattice volume = 2213.728 Å³
Magnetization: 0.0000 μB (312.0000 up, 312.0000 down)
Absolute magnetization: 40.3458 μB (∫|ρ↑−ρ↓|, with the PAW one-centre terms)
E sigma→0 (E₀):  -219273.684609 eV

Our DFT code, HSE06, polymorph F2, a rival (ududdudu in 100/010/002), run in supercell 100/010/002
Crystal: 84 atoms, lattice volume = 2213.728 Å³
Magnetization: 0.0000 μB (312.0000 up, 312.0000 down)
Absolute magnetization: 40.3756 μB (∫|ρ↑−ρ↓|, with the PAW one-centre terms)
E sigma→0 (E₀):  -219273.683261 eV

Classical Monte Carlo on the fitted couplings, without anisotropy, polymorph F2. The order parameter m is the root of the spins' share in their strongest wavevector, and the other columns are the largest cell's. χ is from the net moment's mean square with nothing subtracted, so in a cell with a net moment it grows with the cell
T (K)  m, 512 spins  m, 1440 spins  m, 4096 spins  C (k_B a spin)  χ (μB/T a spin)  net moment / saturation  wavevector
2.84   0.886         0.881          0.877          1.11            0.195            0.006                    0 0 0
3.77   0.846         0.837          0.831          1.17            0.204            0.007                    0 0 0
5      0.782         0.775          0.765          1.28            0.202            0.008                    0 0 0
6.19   0.722         0.702          0.693          1.39            0.228            0.009                    0 0 0
8.21   0.554         0.520          0.508          1.68            0.224            0.010                    0 0 0
10.2   0.279         0.202          0.140          1.14            0.265            0.012                    0 0 0.125
13.5   0.198         0.131          0.083          0.63            0.24             0.014                    0 0 0.125
17.9   0.179         0.114          0.072          0.33            0.194            0.014                    0.062 0 0.875
22.1   0.174         0.109          0.068          0.22            0.175            0.015                    0.062 0.125 0.75

Peaks in that Monte Carlo, polymorph F2
spins  peak of m's variance (K)  maximum of smoothed C (K)  its height (k_B a spin)
512    9.03                      8.82                       1.70
1440   9.25                      8.82                       1.74
4096   8.98                      8.82                       2.06
peak of m's variance for 8 sets of couplings drawn from the fit's errors, each cooled through half as many temperatures, 512 spins (K): 9.35, 9.19, 9.25, 9.11, 9.28, 9.39, 9.19, 9.36
their standard deviation (K): 0.1
m at the lowest temperature (0.452 K), from the smallest cell to the largest: 0.983, 0.982, 0.982
the largest cell's strongest wavevector at the 45 temperatures below the peak: 0 0 0 at 45
its highest m there: 0.982

The lowest order after its own relaxation in r²SCAN+U+D4, polymorph F2
state         atoms  volume (Å³ an atom)  space group  E (eV)         gap (eV)  moments (μB)
lowest order  42     26.354               P-1          -109906.44724  1.827     Fe +4.02,-4.02,+4.02,-4.02 Br |m| 0.00 to 0.17



Our DFT code, the lowest of the runs with spin–orbit coupling, polymorph F2. Fully relativistic potentials give this energy a zero of its own.
r²SCAN+U gives a shell that isn't half full too little orbital moment, in an f shell by several times, so its orbital and total moments here are unreliable
Magnetization: |M| = 0.0000 μB,  M = (+0.0000, +0.0000, -0.0000) μB
E sigma→0 (E₀):  -109781.392593 eV
--- Hubbard shell moments (per corrected site; Tr N in electrons; μ in μ_B) ---
  shell 0 (Fe): Tr N=5.9402  μ_S=(+3.4879, +1.9906, +0.4114)  μ_L=(+0.0642, +0.0373, +0.0075)  μ=(+3.5521, +2.0279, +0.4188)
  shell 1 (Fe): Tr N=5.9399  μ_S=(-3.4882, -1.9908, -0.4114)  μ_L=(-0.0648, -0.0377, -0.0077)  μ=(-3.5530, -2.0285, -0.4191)
  shell 2 (Fe): Tr N=5.9399  μ_S=(+3.4882, +1.9908, +0.4114)  μ_L=(+0.0648, +0.0377, +0.0077)  μ=(+3.5530, +2.0285, +0.4191)
  shell 3 (Fe): Tr N=5.9402  μ_S=(-3.4879, -1.9906, -0.4114)  μ_L=(-0.0642, -0.0373, -0.0075)  μ=(-3.5521, -2.0279, -0.4189)

Classical Monte Carlo on the fitted couplings, with an anisotropy of 0.0000, 0.6505, 0.7974 meV a spin (the principal values over the cell's 4 spins), polymorph F2. The order parameter m is the root of the spins' share in their strongest wavevector, and the other columns are the largest cell's. χ is from the net moment's mean square with nothing subtracted, so in a cell with a net moment it grows with the cell
T (K)  m, 512 spins  m, 1440 spins  m, 4096 spins  C (k_B a spin)  χ (μB/T a spin)  net moment / saturation  wavevector
3.76   0.922         0.922          0.922          1.14            0.154            0.005                    0 0 0
4.99   0.892         0.892          0.891          1.12            0.14             0.006                    0 0 0
6.17   0.860         0.860          0.859          1.19            0.151            0.007                    0 0 0
8.19   0.793         0.792          0.790          1.66            0.175            0.009                    0 0 0
10.1   0.689         0.683          0.685          2.34            0.185            0.010                    0 0 0
13.4   0.225         0.151          0.104          0.90            0.253            0.014                    0 0 0.125
17.8   0.183         0.116          0.074          0.48            0.21             0.015                    0.062 0 0
22     0.174         0.111          0.069          0.32            0.168            0.015                    0.062 0 0
29.3   0.171         0.107          0.066          0.15            0.124            0.014                    0.062 0 0.625

Peaks in that Monte Carlo, polymorph F2
spins  peak of m's variance (K)  maximum of smoothed C (K)  its height (k_B a spin)
512    12.08                     11.7                       2.54
1440   12.31                     11.7                       2.63
4096   12.38                     11.7                       2.73
peak of m's variance for 8 sets of couplings drawn from the fit's errors, each cooled through half as many temperatures, 512 spins (K): 11.56, 12.34, 11.29, 12.51, 11.77, 12.39, 11.36, 12.77
their standard deviation (K): 0.57
m at the lowest temperature (1.13 K), from the smallest cell to the largest: 0.978, 0.978, 0.978
the largest cell's strongest wavevector at the 37 temperatures below the peak: 0 0 0 at 37
its highest m there: 0.978

Our DFT code, high-frequency dielectric tensor by linear response in HSE06, polymorph F2, and the hybrid's share of exact exchange
  4.078   -0.047    0.011
 -0.047    3.373   -0.067
  0.011   -0.067    3.921
3 / trace = 3 / 11.372 = 0.264
Our DFT code warned that the k-mesh looks too coarse for this response.

On the structure relaxed in r2SCAN+EpsX+D4, polymorph F2 (42 atoms, P-1, 25.83 Å³ an atom). The gaps are between the points of a coarse k-mesh, and so are upper limits
method and order                E (eV)         gap (eV)  net moment (μB)  moments (μB)
r2SCAN+EpsX+D4, lowest order    -109891.37489  3.869     0.0              Fe +4.12,-4.12,+4.12,-4.12 Br |m| 0.00 to 0.16
r2SCAN+EpsX+D4, parallel spins  -109891.36875  3.795     20.0             Fe +4.12,+4.12,+4.12,+4.12 Br |m| 0.00 to 0.16
HSE06+D4, lowest order          -109645.57666  2.555     0.0              Fe +4.03,-4.03,+4.03,-4.03 Br |m| 0.00 to 0.17

The lowest order's own cell after that relaxation, and its moments over 0.3 μB, polymorph F2
a =   6.5031  -0.0020   0.0020  (Å; length 6.503)
b =  -1.0775  12.6532   0.0285  (Å; length 12.699)
c =  -3.2463  -1.9754  13.1791  (Å; length 13.716)
element  fractional position   moment (μB)
Fe       0.4213 0.7495 0.7575  +4.12
Fe       0.1584 0.2501 0.4004  -4.12
Fe       0.8423 0.7502 0.5995  +4.12
Fe       0.5794 0.2508 0.2423  -4.12

### Limits

An order is the lowest only among the collinear ones that were tried, and on the one state of the open shells that they started from. Any temperature is for classical spins with fitted couplings. For an open f shell that isn't half filled, those leave out the shell's large anisotropy, and the temperature is no prediction.

## The Hubbard U of Li4Fe2SnBr14, polymorph F2

Semilocal functionals spread the electrons of a partly filled d or f shell too far, because each electron partly repels itself. DFT+U adds a penalty on fractional occupations of that shell, and its strength U has to come from somewhere. Here it is calculated in two ways, in VASP 6.6.1 with r²SCAN.

The structure is state F2-1 of polymorph F2. These are its lattice vectors in Å, and its atoms with their fractional coordinates:

```
   6.5228   -0.0034   -0.0003
  -1.0835   12.5855    0.0192
  -3.2603   -1.9741   13.1925
1 Li 0.2962 0.2507 0.6746
2 Li 0.9886 0.7495 0.8918
3 Li 0.5589 0.7494 0.0326
4 Li 0.7254 0.2503 0.5346
5 Li 0.2746 0.7497 0.4654
6 Li 0.4411 0.2506 0.9674
7 Li 0.0114 0.2505 0.1082
8 Li 0.7038 0.7493 0.3254
9 Fe 0.4232 0.7504 0.7606
10 Fe 0.1599 0.2513 0.4031
11 Fe 0.8401 0.7487 0.5969
12 Fe 0.5768 0.2496 0.2394
13 Br 0.9331 0.1293 0.6650
14 Br 0.2002 0.8651 0.6299
15 Br 0.1962 0.6278 0.0220
16 Br 0.6079 0.6286 0.8669
17 Br 0.7998 0.1349 0.3701
18 Br 0.2229 0.3736 0.8387
19 Br 0.5134 0.1296 0.8038
20 Br 0.3921 0.3714 0.1331
21 Br 0.0631 0.6343 0.7265
22 Br 0.6549 0.8709 0.4907
23 Br 0.3590 0.8708 0.9007
24 Br 0.7651 0.8640 0.7589
25 Br 0.3451 0.1291 0.5093
26 Br 0.8038 0.3722 0.9780
27 Br 0.9029 0.6286 0.4564
28 Br 0.5020 0.3663 0.4023
29 Br 0.2349 0.1360 0.2411
30 Br 0.6410 0.1292 0.0993
31 Br 0.7771 0.6264 0.1613
32 Br 0.9289 0.8715 0.0558
33 Br 0.4980 0.6337 0.5977
34 Br 0.0669 0.8707 0.3350
35 Br 0.0711 0.1285 0.9442
36 Br 0.9369 0.3657 0.2735
37 Br 0.6659 0.3728 0.6973
38 Br 0.0971 0.3714 0.5436
39 Br 0.3341 0.6272 0.3027
40 Br 0.4866 0.8704 0.1962
41 Sn 0.8684 0.2512 0.8212
42 Sn 0.1316 0.7488 0.1788
```

### The U that matches a hybrid functional

A hybrid functional removes part of the same self-interaction error as a U does, with no parameter for each element. So one way to fix U is to ask at which value r²SCAN+U leaves the same moment on the open shell as HSE06 does. That moment measures how far the shell's electrons are shared with its neighbours. All these runs have the cell of 42 atoms, a 2×1×1 k-mesh and a cutoff of 500 eV, so that they can be compared directly. The U has Dudarev's form, in which it stands for U − J. Every run starts from the orbitals at U = 4 eV, directly or through its neighbours in U, and is restarted if it doesn't settle, sometimes from free atoms. The inputs shown are excerpts, and the cycles shown are the last start's last. HSE06 has PRECFOCK = Fast. In the tables of moments, ion 9 is Fe, ion 10 is Fe, ion 11 is Fe, ion 12 is Fe.

#### r²SCAN+U at U = 0 eV

```
DAV:   9    -0.563202596190E+03   -0.15225E-03   -0.31308E-04  2340   0.158E-01    0.726E-02
DAV:  10    -0.563202613216E+03   -0.17025E-04   -0.15121E-04  1725   0.814E-02
   1 F= -.56320261E+03 E0= -.56320261E+03  d E =-.320088E-44  mag=    20.0000

 magnetization (x)
# of ion       s       p       d       f       tot
    9        0.017   0.015   3.863  -0.000   3.895
   10        0.017   0.015   3.865  -0.000   3.896
   11        0.017   0.015   3.865  -0.000   3.896
   12        0.017   0.015   3.863  -0.000   3.895
```

| Spin | Highest filled level (eV) | Lowest empty level (eV) |
| --- | --- | --- |
| 1 | 0.2381 | 2.4757 |
| 2 | 0.0363 | 1.4440 |

The gap is 1.4440 − (0.2381) = 1.2059 eV.

#### r²SCAN+U at U = 2 eV

```
DAV:  13    -0.559684145794E+03   -0.10457E-03   -0.10081E-03  2820   0.144E-01    0.484E-02
DAV:  14    -0.559684127827E+03    0.17967E-04   -0.10350E-04  1620   0.793E-02
   1 F= -.55968413E+03 E0= -.55968413E+03  d E =-.829083E-87  mag=    20.0000

 magnetization (x)
# of ion       s       p       d       f       tot
    9        0.018   0.016   3.972  -0.000   4.006
   10        0.018   0.016   3.973  -0.000   4.007
   11        0.018   0.016   3.973  -0.000   4.007
   12        0.018   0.016   3.972  -0.000   4.006
```

| Spin | Highest filled level (eV) | Lowest empty level (eV) |
| --- | --- | --- |
| 1 | 0.0905 | 2.5058 |
| 2 | 0.0319 | 1.8834 |

The gap is 1.8834 − (0.0905) = 1.7929 eV.

#### r²SCAN+U at U = 4 eV

```
ENCUT = 500
LASPH = True
LMAXMIX = 6
EDIFF = 4.2e-05
ISMEAR = 0
SIGMA = 0.03
ISPIN = 2
LDAU = True
LDAUTYPE = 2
LDAUL = -1 2 -1 -1
LDAUU = 0 4 0 0
LDAUJ = 0 0 0 0
METAGGA = R2SCAN
ISTART = 0
ICHARG = 2
```

```
DAV:  18    -0.556488417398E+03   -0.64177E-04   -0.19365E-05  1515   0.107E-01    0.278E-02
DAV:  19    -0.556488443985E+03   -0.26588E-04   -0.27136E-05  1380   0.790E-02
   1 F= -.55648844E+03 E0= -.55648844E+03  d E =-.581067E-26  mag=    19.9999

 magnetization (x)
# of ion       s       p       d       f       tot
    9        0.019   0.018   4.073  -0.000   4.110
   10        0.019   0.017   4.074  -0.000   4.110
   11        0.019   0.017   4.074  -0.000   4.110
   12        0.019   0.018   4.073  -0.000   4.110
```

| Spin | Highest filled level (eV) | Lowest empty level (eV) |
| --- | --- | --- |
| 1 | 0.0257 | 2.5324 |
| 2 | 0.0370 | 2.1965 |

The gap is 2.1965 − (0.0370) = 2.1595 eV.

#### r²SCAN+U at U = 6 eV

```
DAV:   8    -0.553583052658E+03   -0.65181E-04   -0.44604E-04  2400   0.155E-01    0.617E-02
DAV:   9    -0.553583044097E+03    0.85611E-05   -0.73514E-05  1665   0.139E-01
   1 F= -.55358304E+03 E0= -.55358304E+03  d E =-.611960E-75  mag=    20.0000

 magnetization (x)
# of ion       s       p       d       f       tot
    9        0.021   0.019   4.171  -0.000   4.211
   10        0.021   0.019   4.171  -0.000   4.211
   11        0.021   0.019   4.171  -0.000   4.211
   12        0.021   0.019   4.171  -0.000   4.211
```

| Spin | Highest filled level (eV) | Lowest empty level (eV) |
| --- | --- | --- |
| 1 | 0.0070 | 2.5553 |
| 2 | 0.0430 | 2.4258 |

The gap is 2.4258 − (0.0430) = 2.3828 eV.

#### r²SCAN+U at U = 8 eV

```
DAV:   7    -0.550955310428E+03   -0.27708E-03   -0.22519E-03  2955   0.544E-01    0.963E-02
DAV:   8    -0.550955304540E+03    0.58881E-05   -0.38692E-04  2415   0.176E-01
   1 F= -.55095530E+03 E0= -.55095530E+03  d E =-.165018E-46  mag=    20.0000

 magnetization (x)
# of ion       s       p       d       f       tot
    9        0.022   0.021   4.269  -0.000   4.313
   10        0.022   0.021   4.269  -0.000   4.312
   11        0.022   0.021   4.269  -0.000   4.312
   12        0.022   0.021   4.269  -0.000   4.313
```

| Spin | Highest filled level (eV) | Lowest empty level (eV) |
| --- | --- | --- |
| 1 | 0.0128 | 2.5768 |
| 2 | 0.0508 | 2.5615 |

The gap is 2.5615 − (0.0508) = 2.5107 eV.

#### r²SCAN+U at U = 10 eV

```
DAV:   8    -0.548606099037E+03    0.60463E-04   -0.52548E-04  2625   0.141E-01    0.726E-02
DAV:   9    -0.548606110639E+03   -0.11603E-04   -0.88248E-05  1605   0.954E-02
   1 F= -.54860611E+03 E0= -.54860611E+03  d E =-.979550E-28  mag=    20.0000

 magnetization (x)
# of ion       s       p       d       f       tot
    9        0.024   0.024   4.366  -0.000   4.415
   10        0.024   0.024   4.366  -0.000   4.414
   11        0.024   0.024   4.366  -0.000   4.414
   12        0.024   0.024   4.366  -0.000   4.415
```

| Spin | Highest filled level (eV) | Lowest empty level (eV) |
| --- | --- | --- |
| 1 | 0.0270 | 2.5983 |
| 2 | 0.0577 | 2.5917 |

The gap is 2.5917 − (0.0577) = 2.5340 eV.

#### HSE06

```
ENCUT = 500
LASPH = True
LMAXMIX = 6
EDIFF = 0.000168
ISMEAR = 0
SIGMA = 0.03
ISPIN = 2
GGA = PE
LHFCALC = True
HFSCREEN = 0.20787
ISTART = 1
ICHARG = 0
```

```
DAV:   7    -0.197045994580E+03   -0.22844E-03   -0.13101E-03  2080   0.199E-01    0.373E-01
DAV:   8    -0.197046136551E+03   -0.14197E-03   -0.11315E-04  1360   0.153E-01
   1 F= -.19704614E+03 E0= -.19704614E+03  d E =-.354951E-34  mag=    20.0000

 magnetization (x)
# of ion       s       p       d       f       tot
    9        0.013   0.019   3.994  -0.000   4.026
   10        0.013   0.019   3.995  -0.000   4.027
   11        0.013   0.019   3.995  -0.000   4.027
   12        0.013   0.019   3.994  -0.000   4.026
```

| Spin | Highest filled level (eV) | Lowest empty level (eV) |
| --- | --- | --- |
| 1 | -0.3779 | 2.7605 |
| 2 | -0.3618 | 2.1532 |

The gap is 2.1532 − (-0.3618) = 2.5150 eV.

#### Matching

The gap matches HSE06's at U = 8 + 2 × (2.5150 − 2.5107) / (2.5340 − 2.5107) = 8.37 eV. Between those runs, 0.1 eV of gap is worth 8.58 eV of U.

The gap reaches half of HSE06's at U = 0 + 2 × (1.2575 − 1.2059) / (1.7929 − 1.2059) = 0.18 eV. No shell that gets a U is given a lower one, so that the crystal stays clearly an insulator, as it is in HSE06.

Fe's mean moment is 3.9945 μB in HSE06, and 3.9725 and 4.0735 at U = 2 and 4 eV. So U = 2 + 2 × (3.9945 − 3.9725) / (4.0735 − 3.9725) = 2.44 eV. Atom by atom the same working gives 2.44, 2.44, 2.44, 2.44, and those that match have a standard deviation of 0.00 eV. The moment changes by 0.0505 μB per eV there, so its last printed digit is worth 0.02 eV. In quadrature these give ± 0.02 eV, which is numerical only.

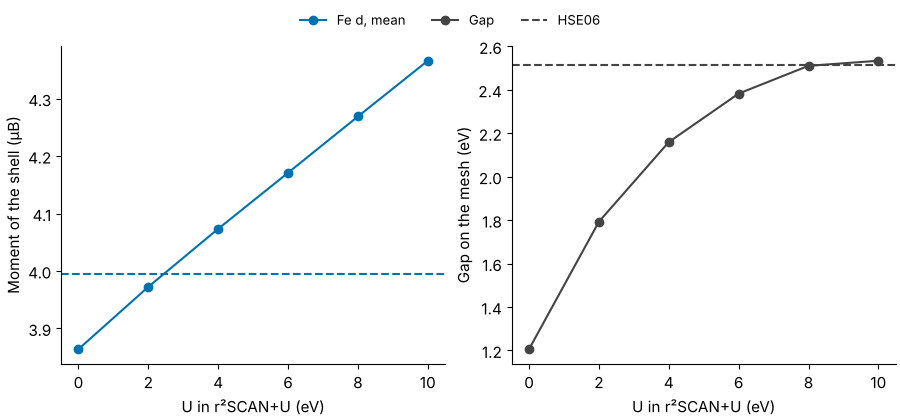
The open shell's moment (left) and the gap (right) in r²SCAN+U against U. The dashed lines are HSE06's values on the same cell and k-mesh.

### Linear response

The exact energy is straight between whole numbers of electrons, and a semilocal functional's is curved. DFT+U assumes that the same should hold for one shell. Linear response measures that curvature. The levels of one atom's shell are lowered by a small amount α, and the shell's electrons N are counted. With the density held the answer is χ₀ = dN/dα, which comes from the orbitals mixing anew, and in a metal also from their refilling. Once the density is self-consistent it is χ, which the electrons' repulsion has made smaller. Then U = 1/χ − 1/χ₀. In VASP the shift is LDAUTYPE = 3, whose LDAUU and LDAUJ lower the two spins' levels. It can't be joined with a U, so the state that answers is plain r²SCAN's. A meta-GGA's potential depends on the kinetic-energy density too, so that is held along with the density. The occupation matrices are held with them, which is why the bare count is read from the table of charges. Only the shifted atom's own answer is inverted, and not the matrix over all sites.

#### Fe (atom 9), in a cell of 42 atoms

The cell is the primitive one, which puts the shifted atom's nearest image 6.52 Å away, and the k-mesh is 3×2×2. The shifted atom is made a species of its own, so these outputs number the ions anew, with it as ion 1. Of the other Fe, ion 40 lies 7.31 Å from it, ion 41 lies 3.92 Å from it, ion 42 lies 8.35 Å from it.

The main lines of the ground state's input and its cycles, both from its last start if it needed several, the shell's occupation matrix for each spin, and the charges and moments:

```
ENCUT = 500
LASPH = True
LMAXMIX = 6
EDIFF = 8.4e-07
ISMEAR = 0
SIGMA = 0.03
ISPIN = 2
METAGGA = R2SCAN
LDAU = True
LDAUTYPE = 3
LDAUL = 2 -1 -1 -1 2
LDAUU = 0 0 0 0 0
LDAUJ = 0 0 0 0 0
ISTART = 0
ICHARG = 2
```

```
       N       E                     dE             d eps       ncg     rms          rms(c)
DAV:   1     0.436173845915E+04    0.43617E+04   -0.11842E+05 11730   0.394E+03
DAV:   2     0.661409238997E+03   -0.37003E+04   -0.34384E+04 12620   0.119E+03
DAV:   3    -0.366135968553E+03   -0.10275E+04   -0.94909E+03 13030   0.505E+02
DAV:   4    -0.619514345467E+03   -0.25338E+03   -0.24496E+03 12975   0.333E+02
DAV:   5    -0.666014381012E+03   -0.46500E+02   -0.45827E+02 13120   0.167E+02
DAV:   6    -0.673569000698E+03   -0.75546E+01   -0.74539E+01 13070   0.526E+01    0.560E+01
DAV:   7    -0.563247040430E+03    0.11032E+03   -0.14091E+02 12210   0.144E+02    0.223E+01
DAV:   8    -0.564326943390E+03   -0.10799E+01   -0.22783E+01 12950   0.403E+01    0.188E+01
DAV:   9    -0.563660847001E+03    0.66610E+00   -0.45616E+00 12430   0.220E+01    0.146E+01
DAV:  10    -0.563146786122E+03    0.51406E+00   -0.74204E+00 11400   0.285E+01    0.470E+00
DAV:  11    -0.563303492919E+03   -0.15671E+00   -0.13135E+00 12760   0.118E+01    0.341E+00
DAV:  12    -0.563303753829E+03   -0.26091E-03   -0.10482E-01 12970   0.279E+00    0.294E+00
DAV:  13    -0.563284619979E+03    0.19134E-01   -0.44931E-02 12290   0.222E+00    0.147E+00
DAV:  14    -0.563284207612E+03    0.41237E-03   -0.46786E-02 12300   0.184E+00    0.571E-01
DAV:  15    -0.563285554919E+03   -0.13473E-02   -0.79156E-03 12850   0.701E-01    0.439E-01
DAV:  16    -0.563286188046E+03   -0.63313E-03   -0.16590E-03 12880   0.588E-01    0.212E-01
DAV:  17    -0.563286226291E+03   -0.38245E-04   -0.69293E-04 12380   0.218E-01    0.123E-01
DAV:  18    -0.563286330632E+03   -0.10434E-03   -0.38864E-04 12720   0.147E-01    0.600E-02
DAV:  19    -0.563286392040E+03   -0.61408E-04   -0.74851E-05 12240   0.107E-01    0.324E-02
DAV:  20    -0.563286400046E+03   -0.80059E-05   -0.39778E-05 12150   0.533E-02    0.295E-02
DAV:  21    -0.563286393860E+03    0.61854E-05   -0.59203E-06  8200   0.188E-02    0.120E-02
DAV:  22    -0.563286391666E+03    0.21946E-05   -0.73468E-06  8370   0.174E-02    0.507E-03
DAV:  23    -0.563286393881E+03   -0.22159E-05   -0.95734E-07  5820   0.137E-02    0.344E-03
DAV:  24    -0.563286394063E+03   -0.18199E-06   -0.55877E-07  5590   0.102E-02
   1 F= -.56328639E+03 E0= -.56328639E+03  d E =-.109976E-62  mag=    20.0000
```

```
spin component  1
  0.9406  0.0022 -0.0061  0.0009  0.0047
  0.0022  0.9396  0.0019 -0.0074  0.0020
 -0.0061  0.0019  0.9341 -0.0029 -0.0020
  0.0009 -0.0074 -0.0029  0.9348 -0.0005
  0.0047  0.0020 -0.0020 -0.0005  0.9312
spin component  2
  0.2144  0.0252 -0.0717  0.0104  0.0609
  0.0252  0.2147  0.0265 -0.0895  0.0265
 -0.0717  0.0265  0.1354 -0.0346 -0.0241
  0.0104 -0.0895 -0.0346  0.1457 -0.0057
  0.0609  0.0265 -0.0241 -0.0057  0.0983
```

```
 total charge
# of ion       s       p       d       f       tot
    1        2.137   6.330   5.467   0.007  13.942
   40        2.137   6.331   5.467   0.007  13.942
   41        2.137   6.331   5.467   0.007  13.942
   42        2.137   6.330   5.467   0.007  13.942

 magnetization (x)
# of ion       s       p       d       f       tot
    1        0.017   0.015   3.863  -0.000   3.895
   40        0.017   0.015   3.865  -0.000   3.896
   41        0.017   0.015   3.865  -0.000   3.896
   42        0.017   0.015   3.863  -0.000   3.895
```

The two traces add to 4.6803 + 0.8085 = 5.4888 d electrons. The table of charges is a slightly different projection, and has 5.467. A run with the density held has this input, and a self-consistent one ICHARG = 1 in place of 11:

```
ENCUT = 500
LASPH = True
LMAXMIX = 6
EDIFF = 8.4e-07
ISMEAR = 0
SIGMA = 0.03
ISPIN = 2
METAGGA = R2SCAN
LDAU = True
LDAUTYPE = 3
LDAUL = 2 -1 -1 -1 2
LDAUU = 0.2 0.0 0.0 0.0 0.0
LDAUJ = 0.2 0.0 0.0 0.0 0.0
ISTART = 1
ICHARG = 11
```

With the density held, and LDAUU = 0 and LDAUJ = 0, which should give back the ground state:

```
DAV:   5    -0.563286393537E+03   -0.18863E-07   -0.18882E-07  5370   0.609E-03
DAV:   6    -0.563286393552E+03   -0.15731E-07   -0.15870E-07  5150   0.510E-03
   1 F= -.56328639E+03 E0= -.56328639E+03  d E =-.300239E-42  mag=    20.0000

 total charge
# of ion       s       p       d       f       tot
    1        2.137   6.330   5.467   0.007  13.942
   40        2.137   6.331   5.467   0.007  13.942
   41        2.137   6.331   5.467   0.007  13.942
   42        2.137   6.330   5.467   0.007  13.942

 magnetization (x)
# of ion       s       p       d       f       tot
    1        0.017   0.015   3.863  -0.000   3.895
   40        0.017   0.015   3.865  -0.000   3.896
   41        0.017   0.015   3.865  -0.000   3.896
   42        0.017   0.015   3.863  -0.000   3.895
```

With the density held, and LDAUU = 0.2 and LDAUJ = 0.2:

```
DAV:   5    -0.564390897564E+03   -0.13392E-06   -0.13404E-06  5430   0.138E-02
DAV:   6    -0.564390897649E+03   -0.85340E-07   -0.85294E-07  5130   0.102E-02
   1 F= -.56439090E+03 E0= -.56439090E+03  d E =-.653096E-44  mag=    20.0000

 total charge
# of ion       s       p       d       f       tot
    1        2.137   6.330   5.536   0.007  14.010
   40        2.137   6.331   5.467   0.007  13.942
   41        2.137   6.331   5.467   0.007  13.942
   42        2.137   6.330   5.467   0.007  13.942

 magnetization (x)
# of ion       s       p       d       f       tot
    1        0.017   0.015   3.804  -0.000   3.836
   40        0.017   0.015   3.865  -0.000   3.896
   41        0.017   0.015   3.865  -0.000   3.896
   42        0.017   0.015   3.863  -0.000   3.895
```

With the density held, and LDAUU = -0.2 and LDAUJ = -0.2:

```
DAV:   5    -0.562194952874E+03   -0.13547E-06   -0.13546E-06  5590   0.142E-02
DAV:   6    -0.562194952958E+03   -0.83859E-07   -0.83866E-07  5120   0.101E-02
   1 F= -.56219495E+03 E0= -.56219495E+03  d E =-.374469E-40  mag=    20.0000

 total charge
# of ion       s       p       d       f       tot
    1        2.137   6.330   5.405   0.007  13.880
   40        2.137   6.331   5.467   0.007  13.942
   41        2.137   6.331   5.467   0.007  13.942
   42        2.137   6.330   5.468   0.007  13.942

 magnetization (x)
# of ion       s       p       d       f       tot
    1        0.017   0.015   3.915  -0.000   3.947
   40        0.017   0.015   3.865  -0.000   3.896
   41        0.017   0.015   3.865  -0.000   3.896
   42        0.017   0.015   3.863  -0.000   3.895
```

Self-consistent, with LDAUU = 0.2 and LDAUJ = 0.2:

```
DAV:   9    -0.564385907949E+03    0.36547E-05   -0.81522E-07  5790   0.904E-03    0.243E-03
DAV:  10    -0.564385908245E+03   -0.29569E-06   -0.32214E-07  5030   0.871E-03
   1 F= -.56438591E+03 E0= -.56438591E+03  d E =-.120046E-35  mag=    20.0000

spin component  1
  0.9406  0.0022 -0.0061  0.0009  0.0047
  0.0022  0.9396  0.0019 -0.0074  0.0019
 -0.0061  0.0019  0.9342 -0.0029 -0.0020
  0.0009 -0.0074 -0.0029  0.9348 -0.0005
  0.0047  0.0019 -0.0020 -0.0005  0.9313
spin component  2
  0.2186  0.0255 -0.0729  0.0105  0.0619
  0.0255  0.2189  0.0269 -0.0908  0.0269
 -0.0729  0.0269  0.1383 -0.0351 -0.0245
  0.0105 -0.0908 -0.0351  0.1488 -0.0058
  0.0619  0.0269 -0.0245 -0.0058  0.1005
```

The traces are 4.6805 + 0.8251 = 5.5056.

Self-consistent, with LDAUU = -0.2 and LDAUJ = -0.2:

```
DAV:   9    -0.562190246290E+03   -0.24320E-05   -0.10420E-06  5960   0.119E-02    0.298E-03
DAV:  10    -0.562190245975E+03    0.31482E-06   -0.45547E-07  5150   0.822E-03
   1 F= -.56219025E+03 E0= -.56219025E+03  d E =-.658515E-31  mag=    20.0000

spin component  1
  0.9406  0.0022 -0.0062  0.0009  0.0047
  0.0022  0.9396  0.0019 -0.0074  0.0020
 -0.0062  0.0019  0.9341 -0.0029 -0.0020
  0.0009 -0.0074 -0.0029  0.9348 -0.0005
  0.0047  0.0020 -0.0020 -0.0005  0.9311
spin component  2
  0.2103  0.0248 -0.0705  0.0102  0.0598
  0.0248  0.2105  0.0261 -0.0882  0.0260
 -0.0705  0.0261  0.1325 -0.0341 -0.0237
  0.0102 -0.0882 -0.0341  0.1426 -0.0057
  0.0598  0.0260 -0.0237 -0.0057  0.0961
```

The traces are 4.6802 + 0.7920 = 5.4722.

With the density held, and LDAUU = 0.1 and LDAUJ = 0.1:

```
DAV:   5    -0.563836933063E+03   -0.10306E-06   -0.10287E-06  5380   0.113E-02
DAV:   6    -0.563836933140E+03   -0.76496E-07   -0.76728E-07  5130   0.100E-02
   1 F= -.56383693E+03 E0= -.56383693E+03  d E =-.397070E-43  mag=    20.0000

 total charge
# of ion       s       p       d       f       tot
    1        2.137   6.330   5.501   0.007  13.975
   40        2.137   6.331   5.467   0.007  13.942
   41        2.137   6.331   5.467   0.007  13.942
   42        2.137   6.330   5.467   0.007  13.942

 magnetization (x)
# of ion       s       p       d       f       tot
    1        0.017   0.015   3.835  -0.000   3.867
   40        0.017   0.015   3.865  -0.000   3.896
   41        0.017   0.015   3.865  -0.000   3.896
   42        0.017   0.015   3.863  -0.000   3.895
```

With the density held, and LDAUU = -0.1 and LDAUJ = -0.1:

```
DAV:   5    -0.562739116162E+03   -0.98673E-07   -0.98864E-07  5380   0.112E-02
DAV:   6    -0.562739116235E+03   -0.73214E-07   -0.72926E-07  5120   0.976E-03
   1 F= -.56273912E+03 E0= -.56273912E+03  d E =-.291192E-41  mag=    20.0000

 total charge
# of ion       s       p       d       f       tot
    1        2.137   6.330   5.436   0.007  13.910
   40        2.137   6.331   5.467   0.007  13.942
   41        2.137   6.331   5.467   0.007  13.942
   42        2.137   6.330   5.467   0.007  13.942

 magnetization (x)
# of ion       s       p       d       f       tot
    1        0.017   0.015   3.890  -0.000   3.922
   40        0.017   0.015   3.865  -0.000   3.896
   41        0.017   0.015   3.865  -0.000   3.896
   42        0.017   0.015   3.863  -0.000   3.895
```

Self-consistent, with LDAUU = 0.1 and LDAUJ = 0.1:

```
DAV:   9    -0.563835729942E+03    0.40307E-06   -0.36696E-07  5180   0.823E-03    0.887E-04
DAV:  10    -0.563835729867E+03    0.75448E-07   -0.24668E-07  5030   0.697E-03
   1 F= -.56383573E+03 E0= -.56383573E+03  d E =-.159629E-35  mag=    20.0000

spin component  1
  0.9406  0.0022 -0.0061  0.0009  0.0047
  0.0022  0.9396  0.0019 -0.0074  0.0020
 -0.0061  0.0019  0.9342 -0.0029 -0.0020
  0.0009 -0.0074 -0.0029  0.9348 -0.0005
  0.0047  0.0020 -0.0020 -0.0005  0.9312
spin component  2
  0.2165  0.0254 -0.0723  0.0105  0.0614
  0.0254  0.2168  0.0267 -0.0902  0.0267
 -0.0723  0.0267  0.1369 -0.0349 -0.0243
  0.0105 -0.0902 -0.0349  0.1472 -0.0058
  0.0614  0.0267 -0.0243 -0.0058  0.0994
```

The traces are 4.6804 + 0.8168 = 5.4972.

Self-consistent, with LDAUU = -0.1 and LDAUJ = -0.1:

```
DAV:   9    -0.562737900861E+03   -0.11729E-05   -0.41798E-07  5140   0.866E-03    0.109E-03
DAV:  10    -0.562737900802E+03    0.58884E-07   -0.33141E-07  5030   0.713E-03
   1 F= -.56273790E+03 E0= -.56273790E+03  d E =-.410660E-33  mag=    20.0000

spin component  1
  0.9406  0.0022 -0.0062  0.0009  0.0047
  0.0022  0.9396  0.0019 -0.0074  0.0020
 -0.0062  0.0019  0.9341 -0.0029 -0.0020
  0.0009 -0.0074 -0.0029  0.9348 -0.0005
  0.0047  0.0020 -0.0020 -0.0005  0.9312
spin component  2
  0.2123  0.0250 -0.0711  0.0103  0.0603
  0.0250  0.2126  0.0263 -0.0889  0.0263
 -0.0711  0.0263  0.1339 -0.0343 -0.0239
  0.0103 -0.0889 -0.0343  0.1441 -0.0057
  0.0603  0.0263 -0.0239 -0.0057  0.0972
```

The traces are 4.6803 + 0.8001 = 5.4804.

With the density held, and LDAUU = 0.2 and LDAUJ = -0.2:

```
DAV:   5    -0.564067062475E+03   -0.13385E-06   -0.13434E-06  5580   0.139E-02
DAV:   6    -0.564067062561E+03   -0.86020E-07   -0.85532E-07  5130   0.102E-02
   1 F= -.56406706E+03 E0= -.56406706E+03  d E =-.501705E-44  mag=    20.0000

 total charge
# of ion       s       p       d       f       tot
    1        2.137   6.330   5.415   0.007  13.890
   40        2.137   6.331   5.467   0.007  13.942
   41        2.137   6.331   5.467   0.007  13.942
   42        2.137   6.330   5.468   0.007  13.942

 magnetization (x)
# of ion       s       p       d       f       tot
    1        0.017   0.015   3.925  -0.000   3.957
   40        0.017   0.015   3.865  -0.000   3.896
   41        0.017   0.015   3.865  -0.000   3.896
   42        0.017   0.015   3.863  -0.000   3.895
```

With the density held, and LDAUU = -0.2 and LDAUJ = 0.2:

```
DAV:   5    -0.562518787962E+03   -0.13518E-06   -0.13516E-06  5440   0.141E-02
DAV:   6    -0.562518788046E+03   -0.83910E-07   -0.83629E-07  5120   0.101E-02
   1 F= -.56251879E+03 E0= -.56251879E+03  d E =-.481301E-40  mag=    20.0000

 total charge
# of ion       s       p       d       f       tot
    1        2.137   6.330   5.526   0.007  14.000
   40        2.137   6.331   5.467   0.007  13.942
   41        2.137   6.331   5.467   0.007  13.942
   42        2.137   6.330   5.467   0.007  13.942

 magnetization (x)
# of ion       s       p       d       f       tot
    1        0.017   0.016   3.795  -0.000   3.827
   40        0.017   0.015   3.865  -0.000   3.896
   41        0.017   0.015   3.865  -0.000   3.896
   42        0.017   0.015   3.863  -0.000   3.895
```

Self-consistent, with LDAUU = 0.2 and LDAUJ = -0.2:

```
DAV:  11    -0.564064129576E+03   -0.91877E-06   -0.37533E-07  5040   0.728E-03    0.732E-04
DAV:  12    -0.564064129674E+03   -0.98305E-07   -0.33305E-07  4960   0.746E-03
   1 F= -.56406413E+03 E0= -.56406413E+03  d E =-.230216E-31  mag=    20.0000

spin component  1
  0.9423  0.0022 -0.0060  0.0008  0.0046
  0.0022  0.9413  0.0019 -0.0072  0.0019
 -0.0060  0.0019  0.9360 -0.0029 -0.0019
  0.0008 -0.0072 -0.0029  0.9367 -0.0005
  0.0046  0.0019 -0.0019 -0.0005  0.9331
spin component  2
  0.2079  0.0246 -0.0697  0.0101  0.0591
  0.0246  0.2082  0.0258 -0.0875  0.0258
 -0.0697  0.0258  0.1309 -0.0338 -0.0235
  0.0101 -0.0875 -0.0338  0.1409 -0.0056
  0.0591  0.0258 -0.0235 -0.0056  0.0949
```

The traces are 4.6894 + 0.7828 = 5.4722.

Self-consistent, with LDAUU = -0.2 and LDAUJ = 0.2:

```
DAV:  10    -0.562515730531E+03    0.65391E-05   -0.12956E-06  6140   0.129E-02    0.141E-03
DAV:  11    -0.562515730984E+03   -0.45252E-06   -0.52366E-07  5060   0.944E-03
   1 F= -.56251573E+03 E0= -.56251573E+03  d E =-.267659E-30  mag=    20.0000

spin component  1
  0.9388  0.0023 -0.0063  0.0009  0.0048
  0.0023  0.9377  0.0019 -0.0076  0.0020
 -0.0063  0.0019  0.9322 -0.0030 -0.0020
  0.0009 -0.0076 -0.0030  0.9328 -0.0005
  0.0048  0.0020 -0.0020 -0.0005  0.9291
spin component  2
  0.2210  0.0258 -0.0736  0.0107  0.0626
  0.0258  0.2214  0.0271 -0.0916  0.0272
 -0.0736  0.0271  0.1400 -0.0354 -0.0248
  0.0107 -0.0916 -0.0354  0.1506 -0.0058
  0.0626  0.0272 -0.0248 -0.0058  0.1018
```

The traces are 4.6706 + 0.8348 = 5.5054.

For shifts of ±0.2 eV, χ₀ = (5.536 − 5.405) / 0.4 = 0.32750 and χ = (5.5056 − 5.4722) / 0.4 = 0.08350 electrons per eV. So U = 1/χ − 1/χ₀ = 11.98 − 3.05 = 8.92 eV, which the rounding of the printed numbers leaves uncertain by 0.05.

The energy falls by Nα + χα²/2, so the last cycles' energies give the same quantities by another road: χ₀ = (2 × (-563.2863936) − (-564.3908976) − (-562.1949530)) / 0.2² = 0.32659, and χ = (2 × (-563.2863941) − (-564.3859082) − (-562.1902460)) / 0.2² = 0.08415. From these U = 8.82 eV.

For shifts of ±0.1 eV, χ₀ = (5.501 − 5.436) / 0.2 = 0.32500 and χ = (5.4972 − 5.4804) / 0.2 = 0.08400 electrons per eV. So U = 1/χ − 1/χ₀ = 11.90 − 3.08 = 8.83 eV, which the rounding of the printed numbers leaves uncertain by 0.09.

The energy falls by Nα + χα²/2, so the last cycles' energies give the same quantities by another road: χ₀ = (2 × (-563.2863936) − (-563.8369331) − (-562.7391162)) / 0.1² = 0.32623, and χ = (2 × (-563.2863941) − (-563.8357299) − (-562.7379008)) / 0.1² = 0.08425. From these U = 8.80 eV.

For Hund's J the two spins are counted apart. With the density held they are half the sum and half the difference of the charge and the moment.

| Run | Lowering of ↑ (eV) | Of ↓ (eV) | ↑ electrons | ↓ electrons |
| --- | --- | --- | --- | --- |
| bare | 0.2 | 0.2 | 4.6700 | 0.8660 |
| bare | -0.2 | -0.2 | 4.6600 | 0.7450 |
| bare | 0.2 | -0.2 | 4.6700 | 0.7450 |
| bare | -0.2 | 0.2 | 4.6605 | 0.8655 |
| screened | 0.2 | 0.2 | 4.6805 | 0.8251 |
| screened | -0.2 | -0.2 | 4.6802 | 0.7920 |
| screened | 0.2 | -0.2 | 4.6894 | 0.7828 |
| screened | -0.2 | 0.2 | 4.6706 | 0.8348 |

Half the sum of the two kinds of shift's slopes is the answer to ↑ alone, and half their difference that to ↓ alone. With a row for each spin that answers and a column for each that is shifted, χ₀ = [[0.0244, 0.0006], [0.0006, 0.3019]] and χ = [[0.0239, -0.0231], [-0.0236, 0.1064]]. Then f = χ⁻¹ − χ₀⁻¹ = [[12.34, 11.69], [11.94, 8.66]] eV, and J = (f↑↓ + f↓↑ − f↑↑ − f↓↓) / 4 = 0.66 eV. With no numerical error f↑↓ and f↓↑ would be equal. That formula weighs the two spins equally. Under opposite shifts they really change by a = 0.0470 and b = -0.1300 per eV, and with those weights J = −((f↑↑ − f↓↑)a + (f↑↓ − f↓↓)b) / (2(a − b)) = 1.06 eV. The latter is the one quoted, and moving the printed numbers at random by their rounding moves it by 0.119 eV.

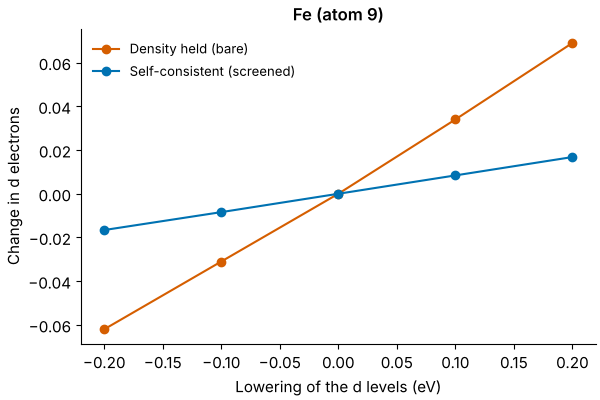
The electrons that one atom's shell gains as its levels are lowered, in the cell of 42 atoms. U is the inverse slope of the screened line less that of the bare one.

#### Results of the linear response

Fe (atom 9) has U = 8.92 eV in the cell of 42 atoms, from the counts. Its errors are 0.05 eV from the printed digits, 0.10 eV from the difference between counts and energies, 0.02 eV from halving the shift (by the energies), or 0.11 eV in quadrature. Its J is 1.06 ± 0.42 eV, with 0.12 from the printed digits, 0.40 from the weighting of the spins.

### The U that is adopted

All of this crystal's polymorphs share one U for each element, so that their results can be compared. It was fixed on polymorph S90, and is rounded to 0.1 eV. Fe takes the U that matches HSE06's moment, since a d shell's sharing of electrons with its neighbours sets bond lengths and magnetic couplings.

| Element | U (eV) | Fixed by |
| --- | --- | --- |
| Fe | 2.2 | HSE06's moment |

That U was fixed without the runs above, on state S90 of polymorph S90, which gave this scan.

| Functional | Fe d, mean (μB) | Gap (eV) |
| --- | --- | --- |
| r²SCAN+U, U = 0 eV | 3.750 | 1.573 |
| r²SCAN+U, U = 2 eV | 3.885 | 2.005 |
| r²SCAN+U, U = 4 eV | 4.011 | 2.162 |
| r²SCAN+U, U = 6 eV | 4.131 | 2.213 |
| r²SCAN+U, U = 8 eV | 4.242 | 2.237 |
| r²SCAN+U, U = 10 eV | 4.346 | 2.253 |
| HSE06 | 3.899 | 2.782 |

#### Matching, in state S90

HSE06's gap is 2.7817 eV, and the scan's gaps run from 1.5728 to 2.2526 eV. No two neighbouring runs with a gap and HSE06's spin state lie on either side of it, so the gap fixes no U.

Fe's mean moment is 3.8990 μB in HSE06, and 3.8850 and 4.0110 at U = 2 and 4 eV. So U = 2 + 2 × (3.8990 − 3.8850) / (4.0110 − 3.8850) = 2.22 eV. Atom by atom the same working gives 2.22, 2.22, and those that match have a standard deviation of 0.00 eV. The moment changes by 0.0630 μB per eV there, so its last printed digit is worth 0.02 eV. In quadrature these give ± 0.02 eV, which is numerical only.

### Wall times of this state's scan and responses

```
VASP, r²SCAN+U at U = 4 eV, begun from free atoms: 42 atoms, 2×1×1 k-mesh, 236 s with any restarts, on 60 CPU cores (Intel(R) Xeon(R) Processor)
VASP, r²SCAN+U at U = 2 eV, begun from another U's orbitals: 42 atoms, 2×1×1 k-mesh, 191 s with any restarts, on 60 CPU cores (Intel(R) Xeon(R) Processor)
VASP, r²SCAN+U at U = 0 eV, begun from another U's orbitals: 42 atoms, 2×1×1 k-mesh, 143 s with any restarts, on 60 CPU cores (Intel(R) Xeon(R) Processor)
VASP, r²SCAN+U at U = 6 eV, begun from another U's orbitals: 42 atoms, 2×1×1 k-mesh, 114 s with any restarts, on 60 CPU cores (Intel(R) Xeon(R) Processor)
VASP, r²SCAN+U at U = 8 eV, begun from another U's orbitals: 42 atoms, 2×1×1 k-mesh, 99 s with any restarts, on 60 CPU cores (Intel(R) Xeon(R) Processor)
VASP, r²SCAN+U at U = 10 eV, begun from another U's orbitals: 42 atoms, 2×1×1 k-mesh, 108 s with any restarts, on 60 CPU cores (Intel(R) Xeon(R) Processor)
VASP, HSE06, begun from r²SCAN+U's orbitals: 42 atoms, 2×1×1 k-mesh, 602 s with any restarts, on 32 CPU cores (Intel(R) Xeon(R) Processor)
VASP, r²SCAN's ground state, from free atoms: 42 atoms, 3×2×2 k-mesh, 1129 s with any restarts, on 60 CPU cores (Intel(R) Xeon(R) Processor)
VASP, r²SCAN, with the density held, after a shift of 0 eV on atom 9: 42 atoms, 3×2×2 k-mesh, 169 s with any restarts, on 60 CPU cores (Intel(R) Xeon(R) Processor)
VASP, r²SCAN, with the density held, after a shift of 0.2 eV on atom 9: 42 atoms, 3×2×2 k-mesh, 209 s with any restarts, on 60 CPU cores (Intel(R) Xeon(R) Processor)
VASP, r²SCAN, with the density held, after a shift of -0.2 eV on atom 9: 42 atoms, 3×2×2 k-mesh, 212 s with any restarts, on 60 CPU cores (Intel(R) Xeon(R) Processor)
VASP, r²SCAN, self-consistent, after a shift of 0.2 eV on atom 9: 42 atoms, 3×2×2 k-mesh, 407 s with any restarts, on 60 CPU cores (Intel(R) Xeon(R) Processor)
VASP, r²SCAN, self-consistent, after a shift of -0.2 eV on atom 9: 42 atoms, 3×2×2 k-mesh, 406 s with any restarts, on 60 CPU cores (Intel(R) Xeon(R) Processor)
VASP, r²SCAN, with the density held, after a shift of 0.1 eV on atom 9: 42 atoms, 3×2×2 k-mesh, 207 s with any restarts, on 60 CPU cores (Intel(R) Xeon(R) Processor)
VASP, r²SCAN, with the density held, after a shift of -0.1 eV on atom 9: 42 atoms, 3×2×2 k-mesh, 192 s with any restarts, on 60 CPU cores (Intel(R) Xeon(R) Processor)
VASP, r²SCAN, self-consistent, after a shift of 0.1 eV on atom 9: 42 atoms, 3×2×2 k-mesh, 380 s with any restarts, on 60 CPU cores (Intel(R) Xeon(R) Processor)
VASP, r²SCAN, self-consistent, after a shift of -0.1 eV on atom 9: 42 atoms, 3×2×2 k-mesh, 369 s with any restarts, on 60 CPU cores (Intel(R) Xeon(R) Processor)
VASP, r²SCAN, with the density held, after opposite shifts of 0.2 eV on atom 9: 42 atoms, 3×2×2 k-mesh, 209 s with any restarts, on 60 CPU cores (Intel(R) Xeon(R) Processor)
VASP, r²SCAN, with the density held, after opposite shifts of -0.2 eV on atom 9: 42 atoms, 3×2×2 k-mesh, 200 s with any restarts, on 60 CPU cores (Intel(R) Xeon(R) Processor)
VASP, r²SCAN, self-consistent, after opposite shifts of 0.2 eV on atom 9: 42 atoms, 3×2×2 k-mesh, 442 s with any restarts, on 60 CPU cores (Intel(R) Xeon(R) Processor)
VASP, r²SCAN, self-consistent, after opposite shifts of -0.2 eV on atom 9: 42 atoms, 3×2×2 k-mesh, 430 s with any restarts, on 60 CPU cores (Intel(R) Xeon(R) Processor)
```

### Limits

The open shells' moments start parallel. That need not be the lowest spin order, so gaps in another order or on another k-mesh will differ. There is no spin–orbit coupling, and the atoms are held where r²SCAN+rVV10 put them. The runs leave out rVV10. A U belongs to the projectors on which it acts, here those of VASP's Fe_sv_GW, and doesn't carry over to another code or another PAW file. Only the atoms named were shifted. Any other kind of site may answer differently, which the errors leave out. A matched U is a fit to HSE06, and the linear response's is a curvature of r²SCAN's energy, so the two need not agree, and neither's error covers their difference. The response is from one cell only, whose size is untested, for Fe (atom 9). The adopted U was fixed earlier, on state S90 of polymorph S90, and can differ from this state's.

## Charges and bonding of Li4Fe2SnBr14 in polymorph F2

Values are for ordering F2-1 (P-1) alone. It stands for 100% of this polymorph's weight at 300 K, which includes any orderings that have no DFT of their own.

Bader's analysis divides space at the surfaces across which the electron density has no gradient, so that each nucleus has a basin. The basins were found in the density of all electrons, rebuilt from the projector-augmented waves, with the weights of Yu and Trinkle in critic2. The smooth valence density was then added up in them, since a grid can't resolve the cusps at the nuclei.

The cell has 42 atoms, and these vectors in Å, which fix the axes x, y and z and all fractional coordinates: a₁ = (6.5228, -0.0034, -0.0003); a₂ = (-1.0835, 12.5855, 0.0192); a₃ = (-3.2603, -1.9741, 13.1925). The density is that of r²SCAN+rVV10 in VASP at 600 eV, on a 4×2×2 mesh of k-points, and is tabulated on a grid of 120×216×240 points. A Hubbard U − J of 2.2 eV on the d shell of Fe is added, as calculated in VASP for this composition, chosen within the range tried to match HSE06's moment, and the structure is kept as it was relaxed, without a U and with the relaxation's own spins. The spins are in the lowest collinear order that was found for a cell of 42 atoms, with opposed sublattices.

```
       N       E                     dE             d eps       ncg     rms          rms(c)
DAV:   1     0.387755149124E+04    0.38776E+04   -0.14574E+05 18675   0.460E+03
DAV:   2     0.349892737012E+03   -0.35277E+04   -0.33590E+04 18360   0.141E+03
DAV:   3    -0.458037593106E+03   -0.80793E+03   -0.77321E+03 18720   0.445E+02
DAV:   4    -0.619543704322E+03   -0.16151E+03   -0.15814E+03 18720   0.229E+02
DAV:   5    -0.649438900845E+03   -0.29895E+02   -0.29542E+02 18720   0.111E+02
DAV:   6    -0.655224657234E+03   -0.57858E+01   -0.57248E+01 18720   0.504E+01    0.557E+01
DAV:   7    -0.550495285535E+03    0.10473E+03   -0.28028E+02 16680   0.184E+02    0.217E+01
DAV:   8    -0.551453960440E+03   -0.95867E+00   -0.28445E+01 18720   0.555E+01    0.188E+01
DAV:   9    -0.551088795268E+03    0.36517E+00   -0.50415E+00 18480   0.153E+01    0.162E+01
DAV:  10    -0.550706871144E+03    0.38192E+00   -0.98980E+00 16455   0.478E+01    0.494E+00
DAV:  11    -0.550756093938E+03   -0.49223E-01   -0.13916E+00 17820   0.187E+01    0.314E+00
DAV:  12    -0.550752337715E+03    0.37562E-02   -0.20791E-01 18000   0.537E+00    0.244E+00
DAV:  13    -0.550729171491E+03    0.23166E-01   -0.11602E-01 18675   0.514E+00    0.112E+00
DAV:  14    -0.550739295118E+03   -0.10124E-01   -0.36291E-02 17820   0.190E+00    0.618E-01
DAV:  15    -0.550741165144E+03   -0.18700E-02   -0.11351E-02 17625   0.180E+00    0.534E-01
DAV:  16    -0.550741798532E+03   -0.63339E-03   -0.29604E-03 18420   0.437E-01    0.154E-01
DAV:  17    -0.550741724722E+03    0.73810E-04   -0.43890E-04 17790   0.272E-01    0.148E-01
DAV:  18    -0.550741751609E+03   -0.26887E-04   -0.27123E-04 15375   0.192E-01    0.551E-02
DAV:  19    -0.550741821847E+03   -0.70239E-04   -0.11037E-04 11160   0.169E-01    0.379E-02
DAV:  20    -0.550741831762E+03   -0.99147E-05   -0.12455E-05  7980   0.548E-02
   1 F= -.55074183E+03 E0= -.55074183E+03  d E =-.338331E-16  mag=     0.0000
```

This is critic2's table, with the atoms in order of atomic number. Volumes are in bohr³, each of 0.14818 Å³. The last column has the valence electrons in each basin, and the columns cp, ncp and mult, which label the sites, aren't used. Nor are Pop and Lap, the sums of the whole density and its Laplacian, which the cusps spoil.

```
* Integrated atomic properties
# Integrable properties 1 to 4
# Id   cp   ncp   Name  Z   mult     Volume            Pop             Lap          electrons
  1    1    1      Li   3   --   2.52894745E+01  2.09564479E+00 -1.89855960E-01  2.09558783E+00
  2    2    2      Li   3   --   2.57492923E+01  2.09393480E+00  1.30144629E-02  2.09363685E+00
  3    3    3      Li   3   --   2.53212243E+01  2.09629246E+00 -3.30381694E-01  2.09544776E+00
  4    4    4      Li   3   --   2.56883332E+01  2.09437719E+00  1.06889206E-01  2.09391656E+00
  5    5    4      Li   3   --   2.56883332E+01  2.09437719E+00  1.06889206E-01  2.09391656E+00
  6    6    3      Li   3   --   2.53212243E+01  2.09629246E+00 -3.30381694E-01  2.09544776E+00
  7    7    2      Li   3   --   2.57492923E+01  2.09393480E+00  1.30144628E-02  2.09363685E+00
  8    8    1      Li   3   --   2.52894745E+01  2.09564479E+00 -1.89855960E-01  2.09558783E+00
  9    9    5      Fe   26  --   7.01531682E+01  2.41586423E+01  1.12297953E-02  1.45108787E+01
  10   10   6      Fe   26  --   6.99356174E+01  2.41227443E+01 -1.32406055E-01  1.45101166E+01
  11   11   6      Fe   26  --   6.99356174E+01  2.41227443E+01 -1.32406055E-01  1.45101166E+01
  12   12   5      Fe   26  --   7.01531682E+01  2.41586423E+01  1.12297950E-02  1.45108787E+01
  13   13   7      Br   35  --   2.40114520E+02  3.55346524E+01 -7.68099990E-01  7.60071518E+00
  14   14   8      Br   35  --   2.27783188E+02  3.92186490E+01 -2.08092535E-01  7.58102913E+00
  15   15   9      Br   35  --   2.40323362E+02  3.41662494E+01 -4.21504511E-01  7.60001531E+00
  16   16   10     Br   35  --   2.39633467E+02  3.92422903E+01  2.68199452E-01  7.61940123E+00
  17   17   8      Br   35  --   2.27783188E+02  3.92186490E+01 -2.08092536E-01  7.58102913E+00
  18   18   11     Br   35  --   2.40212831E+02  3.44472621E+01  2.37976745E-01  7.58785937E+00
  19   19   12     Br   35  --   2.39463709E+02  3.60440704E+01 -3.22751359E-01  7.59051023E+00
  20   20   10     Br   35  --   2.39633467E+02  3.92422903E+01  2.68199452E-01  7.61940123E+00
  21   21   13     Br   35  --   2.25373747E+02  3.44819832E+01 -5.67616147E-01  7.57793869E+00
  22   22   14     Br   35  --   2.44303185E+02  3.50331965E+01  7.99401736E-01  7.62244021E+00
  23   23   15     Br   35  --   2.42432542E+02  4.31289985E+01 -1.68264804E-01  7.61920085E+00
  24   24   16     Br   35  --   2.23570505E+02  3.48367798E+01  4.30060831E-01  7.57588128E+00
  25   25   14     Br   35  --   2.44303185E+02  3.50331965E+01  7.99401736E-01  7.62244021E+00
  26   26   9      Br   35  --   2.40323362E+02  3.41662494E+01 -4.21504510E-01  7.60001531E+00
  27   27   17     Br   35  --   2.39980428E+02  3.43225406E+01  4.78977299E-01  7.61933775E+00
  28   28   18     Br   35  --   2.26030354E+02  3.45892376E+01  8.55810318E-01  7.57853345E+00
  29   29   16     Br   35  --   2.23570505E+02  3.48367798E+01  4.30060831E-01  7.57588128E+00
  30   30   15     Br   35  --   2.42432542E+02  4.31289985E+01 -1.68264803E-01  7.61920085E+00
  31   31   11     Br   35  --   2.40212831E+02  3.44472621E+01  2.37976746E-01  7.58785937E+00
  32   32   19     Br   35  --   2.44804433E+02  3.44033096E+01  1.05067026E-01  7.60499544E+00
  33   33   18     Br   35  --   2.26030354E+02  3.45892376E+01  8.55810318E-01  7.57853345E+00
  34   34   7      Br   35  --   2.40114520E+02  3.55346524E+01 -7.68099991E-01  7.60071518E+00
  35   35   19     Br   35  --   2.44804433E+02  3.44033096E+01  1.05067026E-01  7.60499544E+00
  36   36   13     Br   35  --   2.25373747E+02  3.44819832E+01 -5.67616147E-01  7.57793869E+00
  37   37   20     Br   35  --   2.40609293E+02  3.42786591E+01 -6.62217396E-02  7.60344825E+00
  38   38   17     Br   35  --   2.39980428E+02  3.43225406E+01  4.78977300E-01  7.61933775E+00
  39   39   20     Br   35  --   2.40609293E+02  3.42786591E+01 -6.62217396E-02  7.60344825E+00
  40   40   12     Br   35  --   2.39463709E+02  3.60440704E+01 -3.22751359E-01  7.59051023E+00
  41   41   21     Sn   50  --   9.81330102E+01  4.91388517E+01 -1.31432079E-01  1.22191095E+01
  42   42   21     Sn   50  --   9.81330102E+01  4.91388517E+01 -1.31432079E-01  1.22191095E+01
------------------------------------------------------------------------------------------------
  Sum                            7.30981137E+03  1.21905673E+03 -4.87715979E-11  3.12000000E+02
```

critic2 took 11.7 s, reading the grids included, with 16 threads (AMD EPYC).

The basins hold 311.999 of the cell's 312 valence electrons, and fill 1083.20 of its 1083.20 Å³. An atom's charge is the valence count that the calculation gives it, less the electrons N in its basin. Its radius is that of a sphere of the basin's volume.

The moments are sums of VASP's spin density in soft-edged spheres round the atoms, as large as can be without overlapping (radii Fe 1.11 Å, Br 1.11 Å). They miss the spin between the spheres, so they can lie below VASP's projected moments.

| Site | Atoms | Fractional position | Valence | N | Charge (e) | Volume (Å³) | Radius (Å) | Moment in a sphere (μB) |
| --- | --- | --- | --- | --- | --- | --- | --- | --- |
| Li1 | 2 | 0.296 0.251 0.675 | 3 | 2.096 | +0.904 | 3.75 | 0.96 | 0.00, 0.00 |
| Li2 | 2 | 0.989 0.750 0.892 | 3 | 2.094 | +0.906 | 3.82 | 0.97 | 0.00, 0.00 |
| Li3 | 2 | 0.559 0.749 0.033 | 3 | 2.095 | +0.905 | 3.75 | 0.96 | 0.00, 0.00 |
| Li4 | 2 | 0.725 0.250 0.535 | 3 | 2.094 | +0.906 | 3.81 | 0.97 | 0.00, 0.00 |
| Fe1 | 2 | 0.423 0.750 0.761 | 16 | 14.511 | +1.489 | 10.40 | 1.35 | +4.02, -4.02 |
| Fe2 | 2 | 0.160 0.251 0.403 | 16 | 14.510 | +1.490 | 10.36 | 1.35 | -4.02, +4.02 |
| Sn | 2 | 0.868 0.251 0.821 | 14 | 12.219 | +1.781 | 14.54 | 1.51 | 0.00, 0.00 |
| Br1 | 2 | 0.933 0.129 0.665 | 7 | 7.601 | -0.601 | 35.58 | 2.04 | 0.00, 0.00 |
| Br2 | 2 | 0.200 0.865 0.630 | 7 | 7.581 | -0.581 | 33.75 | 2.00 | +0.16, -0.16 |
| Br3 | 2 | 0.196 0.628 0.022 | 7 | 7.600 | -0.600 | 35.61 | 2.04 | 0.00, 0.00 |
| Br4 | 2 | 0.608 0.629 0.867 | 7 | 7.619 | -0.619 | 35.51 | 2.04 | +0.13, -0.13 |
| Br5 | 2 | 0.223 0.374 0.839 | 7 | 7.588 | -0.588 | 35.60 | 2.04 | 0.00, 0.00 |
| Br6 | 2 | 0.513 0.130 0.804 | 7 | 7.590 | -0.590 | 35.48 | 2.04 | 0.00, 0.00 |
| Br7 | 2 | 0.063 0.634 0.727 | 7 | 7.578 | -0.578 | 33.40 | 2.00 | +0.16, -0.16 |
| Br8 | 2 | 0.655 0.871 0.491 | 7 | 7.622 | -0.622 | 36.20 | 2.05 | +0.13, -0.13 |
| Br9 | 2 | 0.359 0.871 0.901 | 7 | 7.619 | -0.619 | 35.92 | 2.05 | +0.13, -0.13 |
| Br10 | 2 | 0.765 0.864 0.759 | 7 | 7.576 | -0.576 | 33.13 | 1.99 | +0.16, -0.16 |
| Br11 | 2 | 0.903 0.629 0.456 | 7 | 7.619 | -0.619 | 35.56 | 2.04 | +0.13, -0.13 |
| Br12 | 2 | 0.502 0.366 0.402 | 7 | 7.579 | -0.579 | 33.49 | 2.00 | -0.16, +0.16 |
| Br13 | 2 | 0.929 0.872 0.056 | 7 | 7.605 | -0.605 | 36.28 | 2.05 | 0.00, 0.00 |
| Br14 | 2 | 0.666 0.373 0.697 | 7 | 7.603 | -0.603 | 35.65 | 2.04 | 0.00, 0.00 |

For an error bar the charges were found again in r²SCAN+U with lighter settings: 500 eV, a 2×1×1 mesh, a grid of 90×180×192 points and no rVV10.

```
* Integrated atomic properties
# Integrable properties 1 to 4
# Id   cp   ncp   Name  Z   mult     Volume            Pop             Lap          electrons
  1    1    1      Li   3   --   2.55030262E+01  2.09560789E+00 -2.54556472E-01  2.09622371E+00
  2    2    2      Li   3   --   2.59615429E+01  2.09601183E+00  1.06817518E-01  2.09424419E+00
  3    3    3      Li   3   --   2.55324976E+01  2.09636105E+00 -6.99703909E-01  2.09607221E+00
  4    4    4      Li   3   --   2.58893745E+01  2.09403019E+00 -6.48890887E-01  2.09430141E+00
  5    5    4      Li   3   --   2.58893745E+01  2.09403019E+00 -6.48890888E-01  2.09430141E+00
  6    6    3      Li   3   --   2.55324976E+01  2.09636105E+00 -6.99703908E-01  2.09607221E+00
  7    7    2      Li   3   --   2.59615429E+01  2.09601183E+00  1.06817518E-01  2.09424419E+00
  8    8    1      Li   3   --   2.55030262E+01  2.09560789E+00 -2.54556472E-01  2.09622371E+00
  9    9    5      Fe   26  --   6.98337096E+01  3.62720549E+01  2.66399002E-01  1.45031401E+01
  10   10   6      Fe   26  --   6.96163288E+01  2.35940319E+01 -6.04172826E-02  1.45024161E+01
  11   11   6      Fe   26  --   6.96163288E+01  2.35940319E+01 -6.04172826E-02  1.45024161E+01
  12   12   5      Fe   26  --   6.98337096E+01  3.62720549E+01  2.66399002E-01  1.45031401E+01
  13   13   7      Br   35  --   2.40085119E+02  3.46096512E+01  4.44453321E-01  7.59968401E+00
  14   14   8      Br   35  --   2.27822234E+02  3.84998125E+01  4.24356615E-01  7.58438601E+00
  15   15   9      Br   35  --   2.40251395E+02  3.45437584E+01 -1.64274409E+00  7.59887961E+00
  16   16   10     Br   35  --   2.39672453E+02  3.41372184E+01  7.80331220E-01  7.62074238E+00
  17   17   8      Br   35  --   2.27822234E+02  3.84998125E+01  4.24356615E-01  7.58438601E+00
  18   18   11     Br   35  --   2.40042657E+02  4.02350408E+01  2.39588248E-02  7.58613590E+00
  19   19   12     Br   35  --   2.39215046E+02  3.46178121E+01 -1.33359037E+00  7.58834105E+00
  20   20   10     Br   35  --   2.39672453E+02  3.41372184E+01  7.80331220E-01  7.62074238E+00
  21   21   13     Br   35  --   2.25386034E+02  3.40648603E+01 -1.11670781E+00  7.58085039E+00
  22   22   14     Br   35  --   2.44350205E+02  3.58387805E+01  2.97527995E-03  7.62382661E+00
  23   23   15     Br   35  --   2.42504533E+02  3.47278039E+01  7.26288884E-01  7.62020272E+00
  24   24   16     Br   35  --   2.23635272E+02  3.42456314E+01  5.98618798E-01  7.57919370E+00
  25   25   14     Br   35  --   2.44350205E+02  3.58387805E+01  2.97528097E-03  7.62382661E+00
  26   26   9      Br   35  --   2.40251395E+02  3.45437584E+01 -1.64274409E+00  7.59887961E+00
  27   27   17     Br   35  --   2.40078652E+02  3.42581824E+01  3.02728308E+00  7.62006879E+00
  28   28   18     Br   35  --   2.26079232E+02  3.79887430E+01  2.74875244E+00  7.58198344E+00
  29   29   16     Br   35  --   2.23635272E+02  3.42456314E+01  5.98618798E-01  7.57919370E+00
  30   30   15     Br   35  --   2.42504533E+02  3.47278039E+01  7.26288883E-01  7.62020272E+00
  31   31   11     Br   35  --   2.40042657E+02  4.02350408E+01  2.39588243E-02  7.58613590E+00
  32   32   19     Br   35  --   2.44711490E+02  3.46625006E+01 -6.03860495E-01  7.60417502E+00
  33   33   18     Br   35  --   2.26079232E+02  3.79887430E+01  2.74875244E+00  7.58198344E+00
  34   34   7      Br   35  --   2.40085119E+02  3.46096512E+01  4.44453320E-01  7.59968401E+00
  35   35   19     Br   35  --   2.44711490E+02  3.46625006E+01 -6.03860495E-01  7.60417502E+00
  36   36   13     Br   35  --   2.25386034E+02  3.40648603E+01 -1.11670781E+00  7.58085039E+00
  37   37   20     Br   35  --   2.40518068E+02  4.79082444E+01 -2.98815161E+00  7.60270299E+00
  38   38   17     Br   35  --   2.40078652E+02  3.42581824E+01  3.02728308E+00  7.62006879E+00
  39   39   20     Br   35  --   2.40518068E+02  4.79082444E+01 -2.98815161E+00  7.60270299E+00
  40   40   12     Br   35  --   2.39215046E+02  3.46178121E+01 -1.33359036E+00  7.58834105E+00
  41   41   21     Sn   50  --   9.82168131E+01  4.67037655E+01  1.98387936E-01  1.22224293E+01
  42   42   21     Sn   50  --   9.82168131E+01  4.67037655E+01  1.98387936E-01  1.22224293E+01
------------------------------------------------------------------------------------------------
  Sum                            7.30981137E+03  1.25057981E+03  4.08947876E-11  3.11999999E+02
```

critic2 took 6.9 s, reading the grids included, with 16 threads (Intel(R) Xeon(R) Processor).

Then they were found with those settings in the hybrid HSE06, with no U.

```
       N       E                     dE             d eps       ncg     rms          rms(c)
DAV:   1    -0.197030960678E+03   -0.19703E+03   -0.52576E+00  2040   0.182E+01    0.207E+00
DAV:   2    -0.197064149553E+03   -0.33189E-01   -0.36514E-01  2760   0.568E+00    0.152E+00
DAV:   3    -0.197059230442E+03    0.49191E-02   -0.21615E-02  2280   0.199E+00    0.108E+00
DAV:   4    -0.197054966995E+03    0.42634E-02   -0.79529E-03  2040   0.623E-01    0.760E-01
DAV:   5    -0.197053709818E+03    0.12572E-02   -0.49048E-03  1860   0.623E-01    0.544E-01
DAV:   6    -0.197053918541E+03   -0.20872E-03   -0.36632E-03  1440   0.321E-01    0.407E-01
DAV:   7    -0.197054060409E+03   -0.14187E-03   -0.87684E-04  1080   0.421E-01    0.295E-01
DAV:   8    -0.197054216621E+03   -0.15621E-03   -0.84977E-04  1200   0.293E-01    0.211E-01
DAV:   9    -0.197054330281E+03   -0.11366E-03   -0.33461E-04  1080   0.270E-01    0.156E-01
DAV:  10    -0.197054414368E+03   -0.84087E-04   -0.34835E-04   960   0.239E-01    0.116E-01
DAV:  11    -0.197054478017E+03   -0.63649E-04   -0.30245E-04  1020   0.286E-01    0.854E-02
DAV:  12    -0.197054534387E+03   -0.56370E-04   -0.29303E-04   900   0.226E-01    0.640E-02
DAV:  13    -0.197054579039E+03   -0.44652E-04   -0.24699E-04   840   0.251E-01    0.468E-02
DAV:  14    -0.197054613910E+03   -0.34872E-04   -0.20145E-04   840   0.205E-01
   1 F= -.19705461E+03 E0= -.19705461E+03  d E =-.917762E-16  mag=    -0.0000
```

```
* Integrated atomic properties
# Integrable properties 1 to 4
# Id   cp   ncp   Name  Z   mult     Volume            Pop             Lap          electrons
  1    1    1      Li   3   --   2.58825536E+01  2.10302712E+00 -2.53786632E-01  2.10353454E+00
  2    2    2      Li   3   --   2.63559416E+01  2.10336149E+00  1.57302975E-01  2.10149164E+00
  3    3    3      Li   3   --   2.59094662E+01  2.10371811E+00 -8.50368882E-01  2.10332783E+00
  4    4    4      Li   3   --   2.62892057E+01  2.10155121E+00 -7.50506707E-01  2.10169096E+00
  5    5    4      Li   3   --   2.62892121E+01  2.10155204E+00 -7.50496373E-01  2.10169119E+00
  6    6    3      Li   3   --   2.59094192E+01  2.10371667E+00 -8.50362967E-01  2.10332741E+00
  7    7    2      Li   3   --   2.63559458E+01  2.10336176E+00  1.57319426E-01  2.10149155E+00
  8    8    1      Li   3   --   2.58826415E+01  2.10303106E+00 -2.53780107E-01  2.10353524E+00
  9    9    5      Fe   26  --   7.04663509E+01  3.62766726E+01  2.83982431E-01  1.45080955E+01
  10   10   6      Fe   26  --   7.02505120E+01  2.35990075E+01 -6.81450632E-02  1.45074073E+01
  11   11   6      Fe   26  --   7.02505329E+01  2.35990060E+01 -6.81461472E-02  1.45074088E+01
  12   12   5      Fe   26  --   7.04663485E+01  3.62766767E+01  2.83982924E-01  1.45080944E+01
  13   13   7      Br   35  --   2.39985458E+02  3.46100119E+01  4.59432752E-01  7.59999564E+00
  14   14   8      Br   35  --   2.27575261E+02  3.84978976E+01  4.55121185E-01  7.58213546E+00
  15   15   9      Br   35  --   2.40184748E+02  3.45441916E+01 -1.53184153E+00  7.59940553E+00
  16   16   10     Br   35  --   2.39390081E+02  3.41326699E+01  8.19871359E-01  7.61632763E+00
  17   17   8      Br   35  --   2.27575286E+02  3.84978996E+01  4.55133048E-01  7.58213667E+00
  18   18   11     Br   35  --   2.39958443E+02  4.02354334E+01 -8.58433964E-02  7.58646990E+00
  19   19   12     Br   35  --   2.39118494E+02  3.46176036E+01 -1.34673541E+00  7.58818332E+00
  20   20   10     Br   35  --   2.39390086E+02  3.41326717E+01  8.19890545E-01  7.61632837E+00
  21   21   13     Br   35  --   2.25144452E+02  3.40627829E+01 -1.09719056E+00  7.57852317E+00
  22   22   14     Br   35  --   2.44092039E+02  3.58345217E+01  5.47389636E-02  7.61967172E+00
  23   23   15     Br   35  --   2.42226467E+02  3.47234294E+01  7.33718481E-01  7.61592007E+00
  24   24   16     Br   35  --   2.23347931E+02  3.42428437E+01  5.47891557E-01  7.57619625E+00
  25   25   14     Br   35  --   2.44092032E+02  3.58345228E+01  5.47346284E-02  7.61967179E+00
  26   26   9      Br   35  --   2.40184793E+02  3.45441852E+01 -1.53185147E+00  7.59940575E+00
  27   27   17     Br   35  --   2.39792097E+02  3.42536770E+01  2.99967830E+00  7.61569723E+00
  28   28   18     Br   35  --   2.25806935E+02  3.79868035E+01  2.65189102E+00  7.57964719E+00
  29   29   16     Br   35  --   2.23347951E+02  3.42428466E+01  5.47895855E-01  7.57619656E+00
  30   30   15     Br   35  --   2.42226374E+02  3.47234306E+01  7.33716695E-01  7.61591932E+00
  31   31   11     Br   35  --   2.39958369E+02  4.02354332E+01 -8.58063438E-02  7.58646818E+00
  32   32   19     Br   35  --   2.44662962E+02  3.46634187E+01 -5.81686985E-01  7.60503509E+00
  33   33   18     Br   35  --   2.25806935E+02  3.79868014E+01  2.65186858E+00  7.57964740E+00
  34   34   7      Br   35  --   2.39985591E+02  3.46100105E+01  4.59426494E-01  7.59999805E+00
  35   35   19     Br   35  --   2.44662948E+02  3.46634150E+01 -5.81689131E-01  7.60503343E+00
  36   36   13     Br   35  --   2.25144415E+02  3.40627850E+01 -1.09720959E+00  7.57852357E+00
  37   37   20     Br   35  --   2.40450302E+02  4.79087525E+01 -2.74458221E+00  7.60316131E+00
  38   38   17     Br   35  --   2.39792099E+02  3.42536805E+01  2.99966385E+00  7.61569780E+00
  39   39   20     Br   35  --   2.40450431E+02  4.79087531E+01 -2.74459028E+00  7.60316490E+00
  40   40   12     Br   35  --   2.39118479E+02  3.46176060E+01 -1.34670966E+00  7.58818320E+00
  41   41   21     Sn   50  --   9.80160047E+01  4.66887815E+01  1.47032390E-01  1.22080828E+01
  42   42   21     Sn   50  --   9.80157757E+01  4.66887704E+01  1.47035996E-01  1.22080758E+01
------------------------------------------------------------------------------------------------
  Sum                            7.30981137E+03  1.25058031E+03 -5.35904654E-13  3.11999999E+02
```

The error bar is the root of the sum of the squares of the two changes in each element's mean. It covers the settings and the choice between these two functionals, and not the choice of how to divide space.

| Element | First run (e) | Lighter settings (e) | HSE06 (e) | ± |
| --- | --- | --- | --- | --- |
| Li | +0.905 | +0.905 | +0.897 | 0.007 |
| Fe | +1.490 | +1.497 | +1.492 | 0.009 |
| Sn | +1.781 | +1.778 | +1.792 | 0.015 |
| Br | -0.599 | -0.599 | -0.598 | 0.002 |

Hirshfeld's rule divides space otherwise. It shares the density at each point among the atoms in proportion to their free, neutral densities, and usually gives smaller charges. Here it was applied to the smooth valence density of the first run.

```
* Integrated atomic properties
# Integrable properties 1 to 4
# Id   cp   ncp   Name  Z   mult     Volume            Pop             Lap          electrons
  1    1    1      Li   3   --   1.02702559E+02  2.95036247E+00  1.81196225E+00  2.92090151E+00
  2    2    2      Li   3   --   1.04789210E+02  2.94763889E+00  1.84413079E+00  2.91926288E+00
  3    3    3      Li   3   --   1.02662384E+02  2.95008697E+00  1.82316017E+00  2.91989331E+00
  4    4    4      Li   3   --   1.04682052E+02  2.94887719E+00  1.83640820E+00  2.92023940E+00
  5    5    4      Li   3   --   1.04682052E+02  2.94887719E+00  1.83640820E+00  2.92023940E+00
  6    6    3      Li   3   --   1.02662384E+02  2.95008697E+00  1.82316017E+00  2.91989331E+00
  7    7    2      Li   3   --   1.04789210E+02  2.94763889E+00  1.84413079E+00  2.91926288E+00
  8    8    1      Li   3   --   1.02702559E+02  2.95036247E+00  1.81196225E+00  2.92090151E+00
  9    9    5      Fe   26  --   1.32677338E+02  2.53313187E+01  1.56192016E+00  1.56405218E+01
  10   10   6      Fe   26  --   1.32404599E+02  2.52975049E+01  1.53872207E+00  1.56416884E+01
  11   11   6      Fe   26  --   1.32404599E+02  2.52975049E+01  1.53872207E+00  1.56416884E+01
  12   12   5      Fe   26  --   1.32677338E+02  2.53313187E+01  1.56192016E+00  1.56405218E+01
  13   13   7      Br   35  --   2.02438393E+02  3.50251408E+01 -9.27104444E-01  7.10546583E+00
  14   14   8      Br   35  --   1.95077567E+02  3.87134989E+01 -8.49030417E-01  7.09245235E+00
  15   15   9      Br   35  --   2.01470026E+02  3.36531618E+01 -9.32261257E-01  7.10121910E+00
  16   16   10     Br   35  --   2.00809443E+02  3.87290196E+01 -8.85480059E-01  7.12483748E+00
  17   17   8      Br   35  --   1.95077567E+02  3.87134989E+01 -8.49030417E-01  7.09245235E+00
  18   18   11     Br   35  --   2.01774152E+02  3.39433203E+01 -9.21169165E-01  7.09751459E+00
  19   19   12     Br   35  --   2.02356277E+02  3.55409918E+01 -9.18812879E-01  7.10131425E+00
  20   20   10     Br   35  --   2.00809443E+02  3.87290196E+01 -8.85480059E-01  7.12483748E+00
  21   21   13     Br   35  --   1.93234849E+02  3.39782120E+01 -8.23594036E-01  7.09090224E+00
  22   22   14     Br   35  --   2.04666666E+02  3.45184815E+01 -8.72592085E-01  7.12631443E+00
  23   23   15     Br   35  --   2.03238826E+02  4.26143576E+01 -9.07439493E-01  7.12332538E+00
  24   24   16     Br   35  --   1.92722445E+02  3.43344435E+01 -8.17178772E-01  7.09061690E+00
  25   25   14     Br   35  --   2.04666666E+02  3.45184815E+01 -8.72592085E-01  7.12631443E+00
  26   26   9      Br   35  --   2.01470026E+02  3.36531618E+01 -9.32261257E-01  7.10121910E+00
  27   27   17     Br   35  --   2.01929891E+02  3.38120205E+01 -8.55051614E-01  7.12766811E+00
  28   28   18     Br   35  --   1.93639639E+02  3.40867473E+01 -8.26161913E-01  7.09266146E+00
  29   29   16     Br   35  --   1.92722445E+02  3.43344435E+01 -8.17178772E-01  7.09061690E+00
  30   30   15     Br   35  --   2.03238826E+02  4.26143576E+01 -9.07439493E-01  7.12332538E+00
  31   31   11     Br   35  --   2.01774152E+02  3.39433203E+01 -9.21169165E-01  7.09751459E+00
  32   32   19     Br   35  --   2.04937144E+02  3.38879628E+01 -9.40189742E-01  7.10378141E+00
  33   33   18     Br   35  --   1.93639639E+02  3.40867473E+01 -8.26161913E-01  7.09266146E+00
  34   34   7      Br   35  --   2.02438393E+02  3.50251408E+01 -9.27104444E-01  7.10546583E+00
  35   35   19     Br   35  --   2.04937144E+02  3.38879628E+01 -9.40189742E-01  7.10378141E+00
  36   36   13     Br   35  --   1.93234849E+02  3.39782120E+01 -8.23594036E-01  7.09090224E+00
  37   37   20     Br   35  --   2.02173770E+02  3.37675169E+01 -9.25383498E-01  7.10655296E+00
  38   38   17     Br   35  --   2.01929891E+02  3.38120205E+01 -8.55051614E-01  7.12766811E+00
  39   39   20     Br   35  --   2.02173770E+02  3.37675169E+01 -9.25383498E-01  7.10655296E+00
  40   40   12     Br   35  --   2.02356277E+02  3.55409918E+01 -9.18812879E-01  7.10131425E+00
  41   41   21     Sn   50  --   1.74518454E+02  5.04977016E+01  1.98514573E+00  1.35528664E+01
  42   42   21     Sn   50  --   1.74518454E+02  5.04977016E+01  1.98514573E+00  1.35528664E+01
------------------------------------------------------------------------------------------------
  Sum                            7.30981137E+03  1.21905673E+03 -5.25321564E-10  3.12000000E+02
```

critic2 took 21.2 s, reading the grids included, with 16 threads (AMD EPYC).

| Element | Valence | Mean N | Hirshfeld charge (e) | Bader charge (e) |
| --- | --- | --- | --- | --- |
| Li | 3 | 2.920 | +0.080 | +0.905 |
| Fe | 16 | 15.641 | +0.359 | +1.490 |
| Sn | 14 | 13.553 | +0.447 | +1.781 |
| Br | 7 | 7.106 | -0.106 | -0.599 |

The nominal charges are oxidation states that were assumed with the composition, and not calculated, so they need not be this structure's. Against them the mean Bader charges are Li +0.91 for +1 (91%), Fe +1.49 for +3 (50%), Sn +1.78 for +4 (45%) and Br -0.60 for -1 (60%).

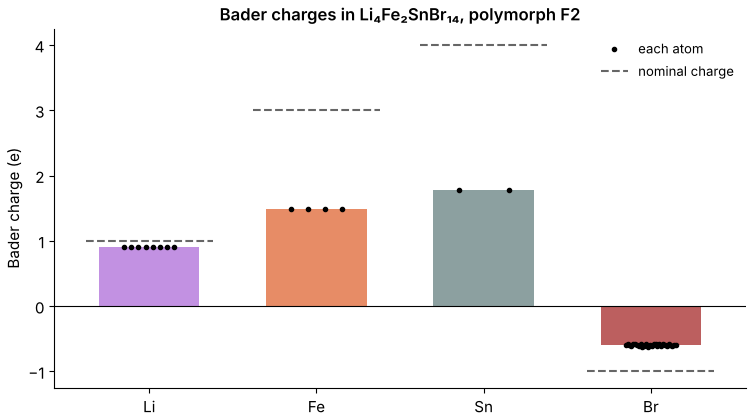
The Bader charge of each atom (dots) and each element's mean (bars), with the assumed nominal charges (dashed).

Neighbours are pairs with no third atom in the sphere that they span, and within 1.2 times either atom's nearest distance, with each distance scaled by the two covalent radii. A contact with under a fifth of the density of the densest one between the same elements is left out, as is one whose line dips twice. Along each pair's straight line the density of all electrons was interpolated, and its least value found. That lies close to the bond critical point of an unbent bond. It is low where closed shells touch, and higher where electrons are shared. Its place divides the distance into two radii.

| Pair | Distance (Å) | In the cell | Least density (e/Å³) | First radius (Å) | Second radius (Å) |
| --- | --- | --- | --- | --- | --- |
| Sn–Br6 | 2.610 | 2 | 0.433 | 1.20 | 1.41 |
| Sn–Br5 | 2.612 | 2 | 0.432 | 1.20 | 1.41 |
| Sn–Br1 | 2.624 | 2 | 0.421 | 1.21 | 1.42 |
| Sn–Br3 | 2.626 | 2 | 0.420 | 1.21 | 1.42 |
| Sn–Br14 | 2.629 | 2 | 0.417 | 1.21 | 1.42 |
| Sn–Br13 | 2.634 | 2 | 0.414 | 1.21 | 1.42 |
| Fe2–Br11 | 2.442 | 2 | 0.463 | 1.10 | 1.34 |
| Fe1–Br9 | 2.444 | 2 | 0.461 | 1.10 | 1.34 |
| Fe1–Br4 | 2.445 | 2 | 0.461 | 1.10 | 1.34 |
| Fe2–Br8 | 2.450 | 2 | 0.456 | 1.10 | 1.35 |
| Fe1–Br10 | 2.552 | 2 | 0.370 | 1.12 | 1.43 |
| Fe2–Br12 | 2.559 | 2 | 0.365 | 1.13 | 1.43 |
| Fe1–Br7 | 2.570 | 2 | 0.357 | 1.13 | 1.44 |
| Fe2–Br2 | 2.573 | 2 | 0.355 | 1.13 | 1.44 |
| Fe2–Br7 | 2.670 | 2 | 0.292 | 1.17 | 1.50 |
| Fe2–Br10 | 2.675 | 2 | 0.288 | 1.18 | 1.50 |
| Fe1–Br2 | 2.682 | 2 | 0.285 | 1.18 | 1.50 |
| Fe1–Br12 | 2.694 | 2 | 0.278 | 1.19 | 1.51 |
| Li3–Br3 | 2.671 | 2 | 0.079 | 0.85 | 1.82 |
| Li1–Br11 | 2.673 | 2 | 0.078 | 0.86 | 1.82 |
| Li1–Br1 | 2.675 | 2 | 0.078 | 0.86 | 1.82 |
| Li1–Br14 | 2.678 | 2 | 0.077 | 0.86 | 1.82 |
| Li3–Br13 | 2.679 | 2 | 0.077 | 0.86 | 1.82 |
| Li3–Br4 | 2.682 | 2 | 0.076 | 0.86 | 1.82 |
| Li1–Br8 | 2.683 | 2 | 0.076 | 0.86 | 1.82 |
| Li4–Br14 | 2.685 | 2 | 0.076 | 0.86 | 1.83 |
| Li3–Br9 | 2.689 | 2 | 0.075 | 0.86 | 1.83 |
| Li4–Br1 | 2.692 | 2 | 0.075 | 0.86 | 1.83 |
| Li2–Br13 | 2.697 | 2 | 0.074 | 0.86 | 1.83 |
| Li2–Br3 | 2.697 | 2 | 0.074 | 0.86 | 1.83 |
| Li2–Br10 | 2.700 | 2 | 0.072 | 0.86 | 1.84 |
| Li4–Br2 | 2.704 | 2 | 0.072 | 0.87 | 1.84 |
| Li1–Br6 | 2.708 | 2 | 0.072 | 0.87 | 1.84 |
| Li4–Br12 | 2.708 | 2 | 0.071 | 0.87 | 1.84 |
| Li2–Br7 | 2.711 | 2 | 0.071 | 0.87 | 1.84 |
| Li2–Br9 | 2.716 | 2 | 0.071 | 0.87 | 1.85 |
| Li3–Br6 | 2.720 | 2 | 0.070 | 0.87 | 1.85 |
| Li4–Br11 | 2.721 | 2 | 0.070 | 0.87 | 1.85 |
| Li3–Br5 | 2.723 | 2 | 0.070 | 0.87 | 1.85 |
| Li4–Br8 | 2.725 | 2 | 0.069 | 0.87 | 1.85 |
| Li2–Br4 | 2.726 | 2 | 0.069 | 0.87 | 1.85 |
| Li1–Br5 | 2.740 | 2 | 0.067 | 0.88 | 1.86 |

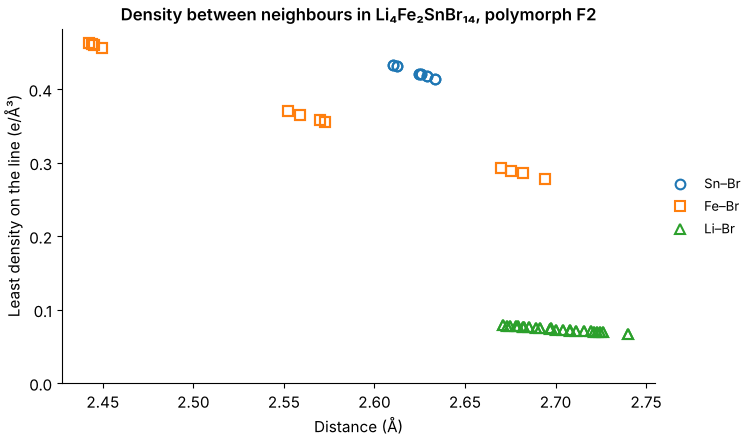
The least electron density on the straight line between each pair of neighbours, against their distance.

This is the density in e/Å³ along the densest contact of each pair of elements, against the share of the way from the first atom to the second.

| Share | Sn–Br, 2.61 Å | Fe–Br, 2.44 Å | Li–Br, 2.67 Å |
| --- | --- | --- | --- |
| 0.15 | 23.1 | 19.3 | 1.41 |
| 0.20 | 10.8 | 8.67 | 0.415 |
| 0.25 | 4.12 | 3.48 | 0.145 |
| 0.30 | 1.64 | 1.48 | 0.0826 |
| 0.35 | 0.791 | 0.754 | 0.0836 |
| 0.40 | 0.511 | 0.512 | 0.11 |
| 0.45 | 0.436 | 0.463 | 0.159 |
| 0.50 | 0.451 | 0.509 | 0.236 |
| 0.55 | 0.531 | 0.622 | 0.356 |
| 0.60 | 0.679 | 0.806 | 0.54 |
| 0.65 | 0.906 | 1.07 | 0.812 |
| 0.70 | 1.24 | 1.45 | 1.19 |
| 0.75 | 1.85 | 2.28 | 1.81 |
| 0.80 | 4.16 | 5.73 | 3.83 |
| 0.85 | 17.1 | 23.2 | 15.4 |

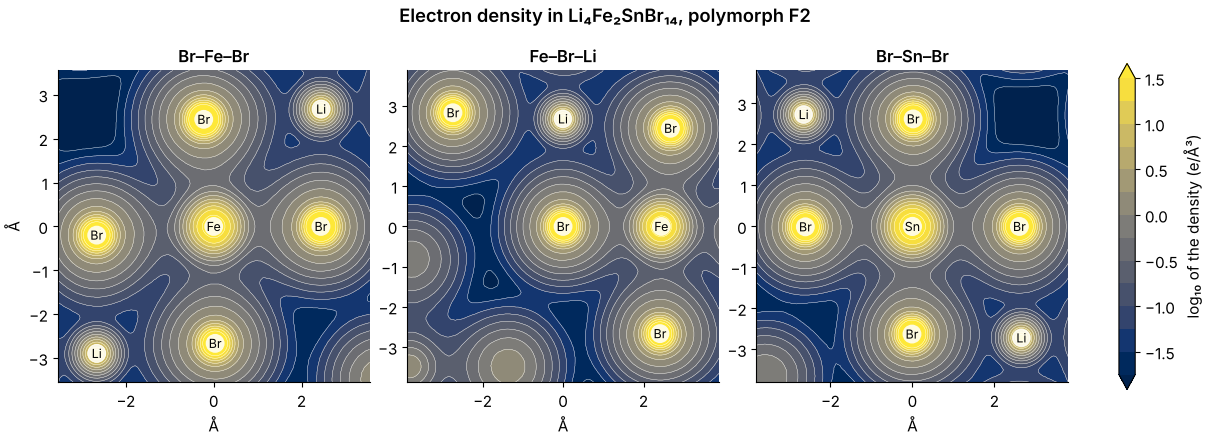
The density of all electrons in planes through Br–Fe–Br, Fe–Br–Li and Br–Sn–Br, with contours a quarter of a decade apart. Atoms within 0.35 Å of a plane are labelled.

VASP averages an electron's electrostatic energy in the smooth density over a small sphere round each nucleus. Between atoms of one element, a lower energy tends to bind the core electrons more tightly. It isn't a core level, which also feels exchange and correlation, and the true shape of the atom's own shells inside its sphere. So calculated core levels can split by more or less. These are VASP's values in eV, with the atoms in order of atomic number.

```
 average (electrostatic) potential at core
       1 -44.0561       2 -44.2127       3 -44.0636       4 -44.1968       5 -44.1968
       6 -44.0636       7 -44.2127       8 -44.0561       9 -97.6466      10 -97.6408
      11 -97.6408      12 -97.6466      13 -68.6610      14 -68.8528      15 -68.6602
      16 -68.4949      17 -68.8528      18 -68.6554      19 -68.6436      20 -68.4949
      21 -68.8610      22 -68.4829      23 -68.5033      24 -68.8716      25 -68.4829
      26 -68.6602      27 -68.4956      28 -68.8716      29 -68.8716      30 -68.5033
      31 -68.6554      32 -68.6596      33 -68.8716      34 -68.6610      35 -68.6596
      36 -68.8610      37 -68.6535      38 -68.4956      39 -68.6535      40 -68.6436
      41 -85.7288      42 -85.7288
```

| Site | Energy at the core (eV) | Below the element's mean (eV) | Madelung potential of the Bader charges (V) | Of the nominal charges (V) |
| --- | --- | --- | --- | --- |
| Li1 | -44.056 | -0.08 | -6.70 | -8.35 |
| Li2 | -44.213 | +0.08 | -6.60 | -8.04 |
| Li3 | -44.064 | -0.07 | -6.73 | -8.55 |
| Li4 | -44.197 | +0.06 | -6.62 | -7.96 |
| Fe1 | -97.647 | 0.00 | -10.75 | -20.82 |
| Fe2 | -97.641 | 0.00 | -10.76 | -20.77 |
| Sn | -85.729 | 0.00 | -12.09 | -26.28 |
| Br1 | -68.661 | -0.01 | +5.86 | +9.86 |
| Br2 | -68.853 | +0.18 | +5.96 | +10.96 |
| Br3 | -68.660 | -0.01 | +5.83 | +9.60 |
| Br4 | -68.495 | -0.17 | +5.87 | +9.12 |
| Br5 | -68.655 | -0.01 | +5.67 | +9.60 |
| Br6 | -68.644 | -0.03 | +5.78 | +9.90 |
| Br7 | -68.861 | +0.19 | +6.00 | +11.10 |
| Br8 | -68.483 | -0.19 | +5.87 | +9.16 |
| Br9 | -68.503 | -0.17 | +5.85 | +9.04 |
| Br10 | -68.872 | +0.20 | +6.08 | +11.36 |
| Br11 | -68.496 | -0.17 | +5.92 | +9.37 |
| Br12 | -68.872 | +0.20 | +5.97 | +11.05 |
| Br13 | -68.660 | -0.01 | +5.83 | +9.54 |
| Br14 | -68.653 | -0.02 | +5.87 | +9.81 |

The Madelung potentials are Ewald sums over point charges at the other nuclei. A higher one binds electrons more tightly, but it leaves out the atom's own charge and the shapes of its neighbours, so it need not follow small shifts. Their energy, E = ½ Σ qV, is -3.02 eV per atom with the Bader charges and -9.58 with the nominal ones.

## Thermal expansion and heat capacity of polymorph F2

The phonons here are calculated in the learned interatomic potential that was used for the structure search.

A harmonic crystal doesn't expand. A real one does because its frequencies change with strain, so that straining it can lower the phonons' free energy at the cost of some elastic energy. Two routes are taken. The first expands to first order about the static structure, which gives every direction. The second finds the least of the free energy over several volumes, which also gives the bulk modulus against temperature, but it keeps the static shape of the cell at each volume. Neither includes the change of frequency that the phonons' own amplitudes bring.

Polymorph F2's values are those of ordering F2-1 (P-1, 42 atoms) alone. It stands for 100% of the weight at 300 K, which is its own and that of any other orderings that weren't calculated and are assigned to it. It is periodic, so disorder among the sites isn't included.

### Polymorph F2

The ordering (P-1, 42 atoms) was taken from DFT and relaxed again in the learned potential, since phonons need a structure at rest in the forces that are used. Its volume went from 25.791 to 25.271 Å³ per atom, a change of −2.0%, and the furthest that an atom moved within the cell was 0.027 Å. The conventional cell is then a = 6.483, b = 12.527 and c = 13.656 Å, with α = 97.1°, β = 103.7° and γ = 94.9°.

The force constants come from moving each of the 42 atoms of the primitive cell by ±0.02 Å along three axes, in a supercell of 252 atoms whose shortest repeat is 18.9 Å. On a mesh of 12×6×6 wave vectors, which avoids Γ, the frequencies reach 9.58 THz and average 4.30 THz. The lowest is 0.13 THz, so none is imaginary.

The mesh's modes are spread as follows, per atom of the crystal. Each mode is divided among the elements by their shares of its kinetic energy.

| Frequency (THz) | All | Li | Fe | Br | Sn |
| --- | --- | --- | --- | --- | --- |
| 0.00 to 0.32 | 0.0030 | 0.0001 | 0.0002 | 0.0024 | 0.0003 |
| 0.32 to 0.64 | 0.0138 | 0.0003 | 0.0011 | 0.0112 | 0.0012 |
| 0.64 to 0.96 | 0.0448 | 0.0009 | 0.0037 | 0.0363 | 0.0039 |
| 0.96 to 1.28 | 0.0936 | 0.0017 | 0.0072 | 0.0759 | 0.0087 |
| 1.28 to 1.60 | 0.1235 | 0.0021 | 0.0104 | 0.0990 | 0.0119 |
| 1.60 to 1.92 | 0.1662 | 0.0030 | 0.0114 | 0.1423 | 0.0095 |
| 1.92 to 2.24 | 0.1436 | 0.0027 | 0.0081 | 0.1289 | 0.0039 |
| 2.24 to 2.56 | 0.2325 | 0.0038 | 0.0170 | 0.2091 | 0.0026 |
| 2.56 to 2.88 | 0.2034 | 0.0028 | 0.0081 | 0.1904 | 0.0020 |
| 2.88 to 3.20 | 0.1487 | 0.0024 | 0.0111 | 0.1316 | 0.0036 |
| 3.20 to 3.51 | 0.2132 | 0.0036 | 0.0090 | 0.1841 | 0.0165 |
| 3.51 to 3.83 | 0.2637 | 0.0028 | 0.0118 | 0.2404 | 0.0087 |
| 3.83 to 4.15 | 0.1121 | 0.0014 | 0.0081 | 0.1023 | 0.0003 |
| 4.15 to 4.47 | 0.0276 | 0.0016 | 0.0002 | 0.0257 | 0.0000 |
| 4.47 to 4.79 | 0.0945 | 0.0063 | 0.0063 | 0.0818 | 0.0001 |
| 4.79 to 5.11 | 0.0655 | 0.0033 | 0.0088 | 0.0534 | 0.0001 |
| 5.11 to 5.43 | 0.0498 | 0.0113 | 0.0129 | 0.0254 | 0.0002 |
| 5.43 to 5.75 | 0.1516 | 0.0274 | 0.0254 | 0.0976 | 0.0012 |
| 5.75 to 6.07 | 0.1007 | 0.0409 | 0.0154 | 0.0344 | 0.0101 |
| 6.07 to 6.39 | 0.1253 | 0.0492 | 0.0147 | 0.0404 | 0.0210 |
| 6.39 to 6.71 | 0.0854 | 0.0325 | 0.0177 | 0.0244 | 0.0109 |
| 6.71 to 7.03 | 0.0453 | 0.0205 | 0.0092 | 0.0112 | 0.0043 |
| 7.03 to 7.35 | 0.0828 | 0.0583 | 0.0103 | 0.0112 | 0.0031 |
| 7.35 to 7.67 | 0.0503 | 0.0338 | 0.0075 | 0.0067 | 0.0023 |
| 7.67 to 7.99 | 0.0467 | 0.0319 | 0.0079 | 0.0053 | 0.0016 |
| 7.99 to 8.31 | 0.0879 | 0.0574 | 0.0179 | 0.0097 | 0.0029 |
| 8.31 to 8.63 | 0.0801 | 0.0553 | 0.0128 | 0.0082 | 0.0039 |
| 8.63 to 8.95 | 0.0735 | 0.0546 | 0.0081 | 0.0063 | 0.0045 |
| 8.95 to 9.27 | 0.0412 | 0.0331 | 0.0022 | 0.0028 | 0.0032 |
| 9.27 to 9.59 | 0.0299 | 0.0265 | 0.0011 | 0.0015 | 0.0007 |

#### Heat capacity and entropy

With x = hν/kT, a mode adds k·x²eˣ/(eˣ − 1)² to the heat capacity, k[x/(eˣ − 1) − ln(1 − e⁻ˣ)] to the entropy, and hν/2 + kT ln(1 − e⁻ˣ) to the free energy. These are averaged over the mesh, and given per atom. The mean square frequency is 23.76 THz², which corresponds to a Debye temperature of (h/k)·√(5⟨ν²⟩/3) = 302 K.

| T (K) | Free energy (meV) | Energy (meV) | Entropy (k) | Cv (k) | Cv (J/(g K)) |
| --- | --- | --- | --- | --- | --- |
| 0 | 26.65 | 26.65 | 0.0000 | 0.0000 | 0.0000 |
| 30 | 26.44 | 27.15 | 0.2771 | 0.5862 | 0.0743 |
| 40 | 26.11 | 27.80 | 0.4895 | 0.9013 | 0.1143 |
| 50 | 25.59 | 28.70 | 0.7217 | 1.1843 | 0.1502 |
| 75 | 23.39 | 31.88 | 1.3132 | 1.7353 | 0.2201 |
| 100 | 19.96 | 36.04 | 1.8665 | 2.1033 | 0.2667 |
| 125 | 15.39 | 40.85 | 2.3637 | 2.3458 | 0.2975 |
| 150 | 9.81 | 46.09 | 2.8067 | 2.5079 | 0.3180 |
| 200 | −3.95 | 57.36 | 3.5574 | 2.6981 | 0.3422 |
| 250 | −20.65 | 69.22 | 4.1713 | 2.7983 | 0.3549 |
| 300 | −39.76 | 81.41 | 4.6871 | 2.8565 | 0.3623 |
| 350 | −60.93 | 93.80 | 5.1303 | 2.8930 | 0.3669 |
| 400 | −83.89 | 106.32 | 5.5183 | 2.9173 | 0.3700 |
| 450 | −108.42 | 118.93 | 5.8630 | 2.9342 | 0.3721 |
| 500 | −134.36 | 131.60 | 6.1728 | 2.9464 | 0.3737 |
| 600 | −189.94 | 157.07 | 6.7115 | 2.9626 | 0.3757 |
| 700 | −249.80 | 182.64 | 7.1690 | 2.9724 | 0.3769 |
| 800 | −313.33 | 208.29 | 7.5663 | 2.9788 | 0.3778 |
| 900 | −380.07 | 233.98 | 7.9175 | 2.9832 | 0.3783 |
| 1000 | −449.68 | 259.70 | 8.2320 | 2.9864 | 0.3787 |

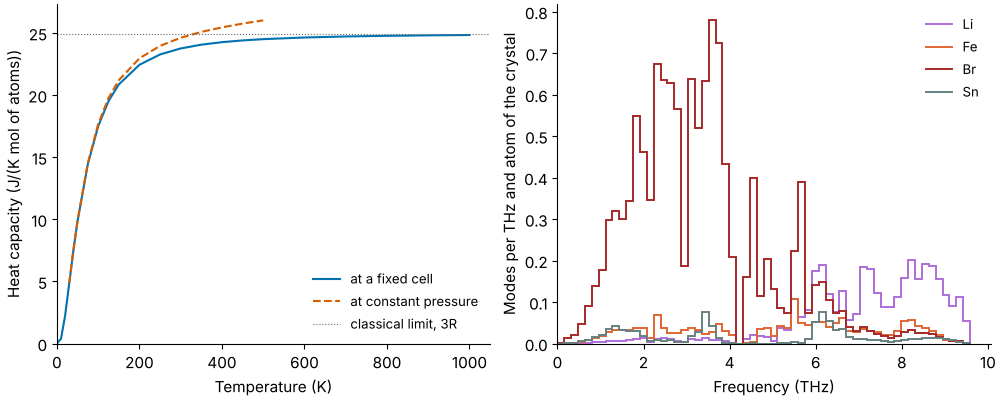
The lattice's heat capacity in F2 (left), and the density of the phonons from which it comes, divided among the elements by their shares of each mode's kinetic energy (right). The curve at constant pressure ends before the strain from warming passes 1.7% in the mean or 3% in one direction.

#### Stiffness

The cell was strained by ±0.6% in each of the six Voigt directions, with shears as engineering strains, and its atoms were relaxed each time. x, y and z are the Cartesian axes in which the conventional cell's unit vectors are a = (1.000, 0.000, 0.000), b = (−0.086, 0.996, 0.000), c = (−0.237, −0.145, 0.961). Stresses are in GPa, and positive in tension.

| Strain | xx | yy | zz | yz | xz | xy | Energy (meV/atom) | Largest shift (Å) |
| --- | --- | --- | --- | --- | --- | --- | --- | --- |
| +xx | 0.315 | 0.037 | 0.086 | −0.008 | 0.000 | −0.002 | 0.150 | 0.011 |
| −xx | −0.331 | −0.039 | −0.090 | 0.008 | 0.000 | 0.001 | 0.155 | 0.011 |
| +yy | 0.036 | 0.138 | 0.037 | 0.006 | 0.000 | 0.001 | 0.067 | 0.009 |
| −yy | −0.041 | −0.154 | −0.042 | −0.006 | 0.000 | −0.001 | 0.072 | 0.009 |
| +zz | 0.086 | 0.038 | 0.264 | −0.026 | 0.001 | 0.002 | 0.126 | 0.010 |
| −zz | −0.089 | −0.041 | −0.279 | 0.028 | −0.001 | −0.002 | 0.131 | 0.010 |
| +yz | −0.009 | 0.004 | −0.027 | 0.035 | 0.001 | −0.001 | 0.017 | 0.009 |
| −yz | 0.008 | −0.008 | 0.026 | −0.037 | −0.001 | 0.001 | 0.017 | 0.009 |
| +xz | −0.002 | 0.000 | 0.000 | 0.001 | 0.109 | −0.011 | 0.052 | 0.007 |
| −xz | −0.002 | 0.000 | −0.002 | −0.001 | −0.109 | 0.011 | 0.052 | 0.007 |
| +xy | −0.002 | −0.001 | 0.001 | −0.002 | −0.011 | 0.035 | 0.017 | 0.010 |
| −xy | 0.001 | −0.003 | −0.002 | 0.001 | 0.011 | −0.035 | 0.016 | 0.010 |

Each column of the stiffness is the difference between two such stresses over 0.012. So C₁₁ = (0.315 − (−0.331))/0.012 = 53.8 GPa. Making the matrix symmetric and giving it the relaxed structure's symmetry changes no entry by more than 0.1 GPa.

| C (GPa) | xx | yy | zz | yz | xz | xy |
| --- | --- | --- | --- | --- | --- | --- |
| xx | 53.8 | 6.4 | 14.6 | −1.4 | 0.0 | −0.2 |
| yy | 6.4 | 24.4 | 6.6 | 1.0 | 0.0 | 0.1 |
| zz | 14.6 | 6.6 | 45.2 | −4.5 | 0.1 | 0.3 |
| yz | −1.4 | 1.0 | −4.5 | 6.0 | 0.1 | −0.2 |
| xz | 0.0 | 0.0 | 0.1 | 0.1 | 18.2 | −1.9 |
| xy | −0.2 | 0.1 | 0.3 | −0.2 | −1.9 | 5.8 |

Its least eigenvalue is 5.3 GPa, so it resists every strain. Its inverse is the compliance S, and one over the sum of S's upper left nine entries is the static bulk modulus under even pressure, 16.9 GPa.

#### Grüneisen parameters

The force constants were calculated again in each of the twelve strained cells. A mode with eigenvector e and angular frequency ω then has γᵢ = −⟨e|∂D/∂εᵢ|e⟩/(2ω²) = −∂ln ω/∂εᵢ, where D is the dynamical matrix, and its volume parameter is the mean of γ along x, y and z. The optical modes at Γ are these. Modes within 0.005 THz share their mean. No separate long-range electric term is added to the phonons, so the splitting of longitudinal from transverse optical modes is missing at Γ and rough near it.

| Mode | THz | Mostly | γ xx | γ yy | γ zz | γ volume |
| --- | --- | --- | --- | --- | --- | --- |
| 4 | 0.59 | Br 80% | 2.97 | 9.81 | 2.06 | 4.95 |
| 5 | 0.61 | Br 80% | 1.21 | 9.26 | 2.41 | 4.29 |
| 6 | 1.04 | Br 79% | 1.06 | 3.09 | 3.09 | 2.42 |
| 7 | 1.10 | Br 86% | 1.05 | 3.81 | 2.32 | 2.39 |
| 8 | 1.23 | Br 88% | 1.71 | 3.78 | 2.92 | 2.80 |
| 9 | 1.29 | Br 78% | 2.49 | 8.03 | 2.74 | 4.42 |
| 10 | 1.33 | Br 77% | 2.13 | 2.86 | 2.22 | 2.41 |
| 11 | 1.33 | Br 77% | 2.13 | 2.86 | 2.22 | 2.41 |
| 12 | 1.39 | Br 77% | 2.17 | 2.53 | 1.53 | 2.08 |
| 13 | 1.71 | Br 90% | 2.82 | 0.63 | 2.32 | 1.92 |
| 14 | 1.75 | Br 91% | 3.03 | 1.11 | 2.28 | 2.14 |
| 15 | 1.79 | Br 77% | 0.87 | 0.83 | 4.61 | 2.10 |
| 16 | 1.79 | Br 76% | 0.87 | 0.83 | 4.61 | 2.10 |
| 17 | 1.98 | Br 86% | 2.80 | 0.64 | 1.78 | 1.74 |
| 18 | 2.00 | Br 83% | 2.69 | 0.50 | 1.68 | 1.63 |
| 19 | 2.03 | Br 96% | 1.07 | 0.97 | 2.38 | 1.48 |
| 20 | 2.05 | Br 91% | 2.68 | 0.65 | 2.12 | 1.82 |
| 21 | 2.07 | Br 89% | 2.76 | 0.94 | 1.78 | 1.82 |
| 22 | 2.10 | Br 95% | 1.20 | 1.44 | 2.37 | 1.67 |
| 23 | 2.17 | Br 99% | 2.60 | 1.15 | 0.94 | 1.56 |
| 24 | 2.22 | Br 99% | 2.81 | 1.48 | 1.37 | 1.89 |
| 25 | 2.25 | Br 97% | 2.57 | 1.01 | 1.57 | 1.72 |
| 26 | 2.26 | Br 98% | 2.39 | 1.15 | 1.17 | 1.57 |
| 27 | 2.29 | Br 73% | 0.55 | 0.44 | 1.05 | 0.68 |
| 28 | 2.33 | Br 82% | 0.99 | 0.71 | 1.23 | 0.98 |
| 29 | 2.36 | Br 94% | 2.11 | 0.84 | 1.18 | 1.38 |
| 30 | 2.36 | Br 95% | 2.11 | 0.84 | 1.18 | 1.38 |
| 31 | 2.39 | Br 92% | 1.71 | 1.14 | 1.26 | 1.37 |
| 32 | 2.40 | Br 86% | 0.77 | 0.98 | 1.71 | 1.15 |
| 33 | 2.50 | Br 92% | 1.59 | 0.51 | 1.56 | 1.22 |
| 34 | 2.51 | Br 84% | 1.13 | 0.45 | 1.15 | 0.91 |
| 35 | 2.52 | Br 83% | 0.98 | 0.40 | 1.30 | 0.90 |
| 36 | 2.54 | Br 87% | 1.40 | 0.48 | 1.28 | 1.06 |
| 37 | 2.66 | Br 95% | 1.62 | 1.00 | 1.51 | 1.38 |
| 38 | 2.67 | Br 98% | 1.75 | 1.04 | 1.51 | 1.43 |
| 39 | 2.73 | Br 97% | 1.53 | 0.57 | 1.17 | 1.09 |
| 40 | 2.76 | Br 97% | 1.31 | 0.70 | 1.22 | 1.07 |
| 41 | 2.81 | Br 97% | 1.63 | 0.62 | 0.22 | 0.82 |
| 42 | 2.85 | Br 98% | 1.88 | 0.91 | 0.21 | 1.00 |
| 43 | 2.89 | Br 69% | 1.36 | 0.46 | 1.18 | 1.00 |
| 44 | 2.91 | Br 67% | 1.38 | 0.60 | 1.10 | 1.03 |
| 45 | 3.04 | Br 96% | 0.95 | 0.36 | 0.46 | 0.59 |
| 46 | 3.08 | Br 95% | 1.11 | 0.65 | 0.49 | 0.75 |
| 47 | 3.12 | Br 91% | 0.93 | 0.57 | 1.12 | 0.88 |
| 48 | 3.12 | Br 91% | 0.93 | 0.57 | 1.12 | 0.88 |
| 49 | 3.23 | Br 78% | 0.56 | 0.19 | 1.04 | 0.60 |
| 50 | 3.24 | Br 79% | 0.62 | 0.33 | 1.11 | 0.69 |
| 51 | 3.27 | Br 92% | 0.80 | 0.31 | 0.64 | 0.58 |
| 52 | 3.30 | Br 91% | 0.82 | 0.43 | 0.55 | 0.60 |
| 53 | 3.32 | Br 93% | 0.69 | 0.54 | 0.75 | 0.66 |
| 54 | 3.33 | Br 94% | 0.69 | 0.54 | 0.75 | 0.66 |
| 55 | 3.45 | Br 75% | 0.55 | 0.35 | 0.84 | 0.58 |
| 56 | 3.46 | Br 75% | 0.57 | 0.44 | 0.75 | 0.59 |
| 57 | 3.52 | Br 95% | 1.16 | 0.40 | 1.06 | 0.87 |
| 58 | 3.53 | Br 95% | 1.16 | 0.40 | 1.06 | 0.87 |
| 59 | 3.57 | Br 97% | 0.98 | 0.46 | 0.73 | 0.73 |
| 60 | 3.60 | Br 97% | 0.86 | 0.40 | 0.88 | 0.71 |
| 61 | 3.60 | Br 94% | 0.86 | 0.40 | 0.88 | 0.71 |
| 62 | 3.62 | Br 95% | 0.81 | 0.26 | 1.10 | 0.72 |
| 63 | 3.65 | Br 93% | 0.58 | 0.50 | 0.80 | 0.63 |
| 64 | 3.66 | Br 94% | 0.72 | 0.46 | 0.69 | 0.62 |
| 65 | 3.67 | Br 92% | 0.80 | 0.64 | 0.74 | 0.72 |
| 66 | 3.69 | Br 93% | 0.70 | 0.41 | 1.03 | 0.72 |
| 67 | 3.70 | Br 93% | 0.65 | 0.51 | 1.08 | 0.75 |
| 68 | 3.72 | Br 92% | 0.90 | 0.79 | 0.77 | 0.82 |
| 69 | 3.78 | Br 69% | −0.03 | 0.27 | 0.33 | 0.19 |
| 70 | 3.78 | Br 69% | −0.03 | 0.27 | 0.33 | 0.19 |
| 71 | 3.84 | Br 94% | 0.77 | 0.31 | 0.70 | 0.60 |
| 72 | 3.90 | Br 96% | 0.72 | 0.57 | 0.91 | 0.73 |
| 73 | 3.94 | Br 94% | 1.53 | 0.37 | 0.61 | 0.84 |
| 74 | 3.94 | Br 93% | 1.54 | 0.39 | 0.73 | 0.89 |
| 75 | 4.38 | Br 94% | 0.81 | 0.57 | 1.46 | 0.94 |
| 76 | 4.40 | Br 93% | 0.86 | 0.67 | 1.55 | 1.03 |
| 77 | 4.58 | Br 96% | 1.06 | 0.55 | 0.71 | 0.77 |
| 78 | 4.58 | Br 96% | 1.06 | 0.55 | 0.71 | 0.77 |
| 79 | 4.97 | Br 95% | 0.66 | 0.41 | 0.38 | 0.48 |
| 80 | 4.99 | Br 95% | 0.70 | 0.52 | 0.40 | 0.54 |
| 81 | 5.04 | Br 80% | 1.22 | 0.27 | 0.91 | 0.80 |
| 82 | 5.07 | Br 80% | 1.23 | 0.31 | 0.91 | 0.82 |
| 83 | 5.16 | Br 45% | 3.31 | 0.65 | 0.43 | 1.46 |
| 84 | 5.17 | Br 45% | 3.31 | 0.65 | 0.43 | 1.46 |
| 85 | 5.19 | Br 49% | 3.87 | 0.59 | 0.83 | 1.77 |
| 86 | 5.20 | Br 48% | 3.93 | 0.62 | 0.80 | 1.78 |
| 87 | 5.51 | Li 42% | 3.08 | 0.69 | 1.96 | 1.91 |
| 88 | 5.52 | Li 40% | 2.88 | 0.68 | 1.97 | 1.84 |
| 89 | 5.72 | Br 100% | 0.48 | 0.28 | 0.33 | 0.36 |
| 90 | 5.72 | Br 100% | 0.47 | 0.31 | 0.36 | 0.38 |
| 91 | 5.90 | Li 57% | 1.37 | 0.68 | 3.43 | 1.83 |
| 92 | 5.91 | Li 58% | 1.45 | 0.66 | 3.48 | 1.86 |
| 93 | 6.00 | Li 39% | 1.85 | 0.51 | 1.82 | 1.39 |
| 94 | 6.02 | Br 39% | 1.53 | 0.53 | 1.96 | 1.34 |
| 95 | 6.07 | Br 40% | 1.71 | 0.68 | 1.48 | 1.29 |
| 96 | 6.07 | Br 40% | 1.29 | 0.74 | 1.74 | 1.26 |
| 97 | 6.11 | Li 58% | 4.43 | 0.78 | 0.24 | 1.82 |
| 98 | 6.12 | Li 43% | 2.79 | 0.66 | 0.76 | 1.40 |
| 99 | 6.13 | Li 34% | 2.66 | 0.58 | 0.46 | 1.23 |
| 100 | 6.15 | Br 42% | 1.60 | 0.44 | 0.66 | 0.90 |
| 101 | 6.44 | Br 39% | 0.39 | 0.33 | 1.68 | 0.80 |
| 102 | 6.48 | Fe 40% | 0.33 | 0.38 | 1.57 | 0.76 |
| 103 | 6.51 | Br 36% | 0.47 | 0.50 | 1.75 | 0.91 |
| 104 | 6.55 | Li 34% | 0.61 | 0.46 | 2.16 | 1.08 |
| 105 | 7.07 | Li 76% | 1.46 | 0.45 | 2.98 | 1.63 |
| 106 | 7.14 | Li 72% | 1.49 | 0.50 | 2.64 | 1.54 |
| 107 | 7.20 | Li 64% | 2.79 | 0.46 | 0.84 | 1.36 |
| 108 | 7.24 | Li 79% | 3.02 | 0.60 | 1.30 | 1.64 |
| 109 | 7.29 | Li 58% | 1.98 | 0.39 | 1.30 | 1.23 |
| 110 | 7.39 | Li 37% | 1.43 | 0.25 | 0.95 | 0.88 |
| 111 | 7.75 | Li 66% | 1.37 | 0.37 | 1.80 | 1.18 |
| 112 | 7.91 | Li 66% | 0.93 | 0.37 | 2.20 | 1.17 |
| 113 | 7.92 | Li 67% | 2.55 | 0.45 | 0.47 | 1.16 |
| 114 | 8.00 | Li 65% | 2.54 | 0.41 | 0.38 | 1.11 |
| 115 | 8.05 | Li 81% | 0.31 | 0.30 | 3.49 | 1.37 |
| 116 | 8.11 | Li 76% | 0.52 | 0.32 | 2.98 | 1.28 |
| 117 | 8.12 | Li 79% | 0.56 | 0.46 | 2.98 | 1.33 |
| 118 | 8.13 | Li 77% | 0.47 | 0.49 | 3.02 | 1.33 |
| 119 | 8.55 | Li 74% | 2.17 | 0.36 | 0.93 | 1.15 |
| 120 | 8.55 | Li 77% | 2.17 | 0.35 | 1.01 | 1.17 |
| 121 | 8.64 | Li 59% | 1.30 | 0.28 | 1.45 | 1.01 |
| 122 | 8.70 | Li 82% | 1.28 | 0.27 | 1.90 | 1.15 |
| 123 | 8.84 | Li 82% | 1.26 | 0.51 | 1.72 | 1.17 |
| 124 | 8.91 | Li 78% | 2.47 | 0.23 | 0.55 | 1.08 |
| 125 | 9.06 | Li 92% | 0.31 | 0.42 | 2.62 | 1.12 |
| 126 | 9.43 | Li 55% | 1.36 | 0.20 | 0.98 | 0.84 |

Over the whole mesh, with the branches numbered by frequency at each wave vector:

| Branch | Range (THz) | Mean γ | Its standard deviation | Heat capacity at 300 K (k) | Mostly |
| --- | --- | --- | --- | --- | --- |
| 1 | 0.13 to 1.20 | 3.05 | 0.91 | 0.999 | Br 81% |
| 2 | 0.18 to 1.30 | 2.49 | 0.51 | 0.998 | Br 81% |
| 3 | 0.26 to 1.36 | 2.50 | 0.53 | 0.998 | Br 81% |
| 4 | 0.61 to 1.38 | 2.58 | 0.52 | 0.998 | Br 81% |
| 5 | 0.66 to 1.40 | 2.53 | 0.51 | 0.997 | Br 80% |
| 6 | 0.80 to 1.43 | 2.51 | 0.51 | 0.997 | Br 80% |
| 7 | 0.98 to 1.46 | 2.47 | 0.57 | 0.997 | Br 81% |
| 8 | 1.01 to 1.49 | 2.46 | 0.64 | 0.996 | Br 81% |
| 9 | 1.07 to 1.59 | 2.29 | 0.67 | 0.996 | Br 81% |
| 10 | 1.12 to 1.65 | 2.25 | 0.51 | 0.996 | Br 80% |
| 11 | 1.21 to 1.68 | 1.99 | 0.20 | 0.995 | Br 82% |
| 12 | 1.34 to 1.73 | 1.97 | 0.21 | 0.995 | Br 81% |
| 13 | 1.53 to 1.76 | 1.89 | 0.16 | 0.994 | Br 83% |
| 14 | 1.56 to 1.79 | 1.91 | 0.17 | 0.994 | Br 82% |
| 15 | 1.69 to 1.88 | 1.82 | 0.14 | 0.993 | Br 85% |
| 16 | 1.71 to 1.88 | 1.89 | 0.14 | 0.993 | Br 86% |
| 17 | 1.75 to 1.98 | 1.94 | 0.18 | 0.993 | Br 89% |
| 18 | 1.79 to 2.01 | 1.92 | 0.19 | 0.993 | Br 88% |
| 19 | 1.80 to 2.04 | 1.84 | 0.19 | 0.992 | Br 87% |
| 20 | 1.82 to 2.05 | 1.87 | 0.18 | 0.992 | Br 87% |
| 21 | 1.92 to 2.08 | 1.67 | 0.13 | 0.991 | Br 88% |
| 22 | 1.94 to 2.12 | 1.70 | 0.10 | 0.991 | Br 87% |
| 23 | 1.96 to 2.18 | 1.63 | 0.10 | 0.991 | Br 93% |
| 24 | 1.98 to 2.22 | 1.73 | 0.10 | 0.990 | Br 94% |
| 25 | 2.19 to 2.34 | 1.34 | 0.17 | 0.989 | Br 90% |
| 26 | 2.22 to 2.35 | 1.41 | 0.15 | 0.989 | Br 91% |
| 27 | 2.24 to 2.37 | 1.27 | 0.26 | 0.989 | Br 86% |
| 28 | 2.27 to 2.38 | 1.39 | 0.26 | 0.989 | Br 88% |
| 29 | 2.33 to 2.41 | 1.20 | 0.16 | 0.988 | Br 89% |
| 30 | 2.35 to 2.43 | 1.22 | 0.19 | 0.988 | Br 88% |
| 31 | 2.38 to 2.47 | 1.07 | 0.12 | 0.988 | Br 92% |
| 32 | 2.39 to 2.51 | 1.08 | 0.14 | 0.987 | Br 91% |
| 33 | 2.44 to 2.53 | 1.04 | 0.14 | 0.987 | Br 92% |
| 34 | 2.46 to 2.55 | 1.11 | 0.17 | 0.987 | Br 92% |
| 35 | 2.52 to 2.61 | 0.98 | 0.12 | 0.986 | Br 92% |
| 36 | 2.54 to 2.63 | 1.06 | 0.14 | 0.986 | Br 93% |
| 37 | 2.57 to 2.69 | 1.07 | 0.19 | 0.985 | Br 95% |
| 38 | 2.59 to 2.72 | 1.12 | 0.17 | 0.985 | Br 94% |
| 39 | 2.60 to 2.76 | 1.06 | 0.10 | 0.985 | Br 93% |
| 40 | 2.62 to 2.79 | 1.12 | 0.11 | 0.984 | Br 94% |
| 41 | 2.73 to 2.88 | 1.03 | 0.12 | 0.984 | Br 95% |
| 42 | 2.74 to 2.91 | 1.09 | 0.12 | 0.983 | Br 95% |
| 43 | 2.77 to 3.01 | 0.86 | 0.12 | 0.982 | Br 85% |
| 44 | 2.79 to 3.04 | 0.91 | 0.13 | 0.982 | Br 86% |
| 45 | 2.80 to 3.10 | 0.82 | 0.15 | 0.981 | Br 88% |
| 46 | 2.82 to 3.13 | 0.85 | 0.15 | 0.980 | Br 88% |
| 47 | 3.07 to 3.16 | 0.68 | 0.11 | 0.980 | Br 92% |
| 48 | 3.09 to 3.19 | 0.72 | 0.10 | 0.979 | Br 91% |
| 49 | 3.15 to 3.24 | 0.71 | 0.13 | 0.979 | Br 90% |
| 50 | 3.16 to 3.26 | 0.73 | 0.11 | 0.978 | Br 90% |
| 51 | 3.18 to 3.32 | 0.70 | 0.09 | 0.978 | Br 88% |
| 52 | 3.20 to 3.34 | 0.73 | 0.09 | 0.977 | Br 88% |
| 53 | 3.27 to 3.39 | 0.58 | 0.06 | 0.977 | Br 86% |
| 54 | 3.29 to 3.42 | 0.63 | 0.06 | 0.976 | Br 86% |
| 55 | 3.35 to 3.45 | 0.62 | 0.07 | 0.976 | Br 84% |
| 56 | 3.37 to 3.46 | 0.65 | 0.07 | 0.975 | Br 84% |
| 57 | 3.41 to 3.50 | 0.63 | 0.09 | 0.975 | Br 86% |
| 58 | 3.43 to 3.54 | 0.66 | 0.08 | 0.975 | Br 87% |
| 59 | 3.48 to 3.59 | 0.68 | 0.06 | 0.974 | Br 89% |
| 60 | 3.52 to 3.61 | 0.69 | 0.07 | 0.973 | Br 88% |
| 61 | 3.55 to 3.63 | 0.74 | 0.05 | 0.973 | Br 91% |
| 62 | 3.58 to 3.65 | 0.76 | 0.05 | 0.973 | Br 91% |
| 63 | 3.60 to 3.68 | 0.72 | 0.10 | 0.972 | Br 91% |
| 64 | 3.63 to 3.69 | 0.74 | 0.11 | 0.972 | Br 92% |
| 65 | 3.64 to 3.73 | 0.79 | 0.09 | 0.972 | Br 93% |
| 66 | 3.66 to 3.76 | 0.83 | 0.10 | 0.971 | Br 94% |
| 67 | 3.70 to 3.84 | 0.72 | 0.10 | 0.970 | Br 93% |
| 68 | 3.72 to 3.86 | 0.70 | 0.10 | 0.970 | Br 92% |
| 69 | 3.74 to 3.88 | 0.59 | 0.16 | 0.970 | Br 89% |
| 70 | 3.75 to 3.90 | 0.59 | 0.14 | 0.969 | Br 88% |
| 71 | 3.81 to 3.94 | 0.65 | 0.08 | 0.969 | Br 93% |
| 72 | 3.83 to 3.96 | 0.69 | 0.08 | 0.968 | Br 93% |
| 73 | 3.95 to 4.08 | 0.64 | 0.10 | 0.966 | Br 90% |
| 74 | 3.95 to 4.10 | 0.66 | 0.09 | 0.966 | Br 90% |
| 75 | 4.38 to 4.51 | 0.91 | 0.04 | 0.959 | Br 94% |
| 76 | 4.40 to 4.56 | 0.97 | 0.03 | 0.958 | Br 93% |
| 77 | 4.55 to 4.59 | 0.85 | 0.08 | 0.957 | Br 94% |
| 78 | 4.56 to 4.63 | 0.88 | 0.09 | 0.956 | Br 94% |
| 79 | 4.68 to 4.97 | 0.95 | 0.32 | 0.952 | Br 76% |
| 80 | 4.71 to 4.98 | 0.94 | 0.30 | 0.951 | Br 77% |
| 81 | 4.75 to 5.13 | 0.89 | 0.15 | 0.950 | Br 79% |
| 82 | 4.76 to 5.14 | 0.90 | 0.14 | 0.950 | Br 79% |
| 83 | 5.15 to 5.45 | 1.33 | 0.32 | 0.941 | Br 55% |
| 84 | 5.17 to 5.47 | 1.38 | 0.31 | 0.941 | Br 55% |
| 85 | 5.19 to 5.52 | 1.27 | 0.36 | 0.940 | Br 54% |
| 86 | 5.19 to 5.54 | 1.34 | 0.38 | 0.939 | Br 52% |
| 87 | 5.50 to 5.72 | 1.37 | 0.55 | 0.936 | Br 49% |
| 88 | 5.51 to 5.74 | 1.34 | 0.51 | 0.935 | Br 49% |
| 89 | 5.63 to 5.80 | 0.84 | 0.59 | 0.933 | Br 75% |
| 90 | 5.66 to 5.82 | 0.80 | 0.61 | 0.933 | Br 78% |
| 91 | 5.71 to 5.92 | 1.20 | 0.43 | 0.931 | Br 51% |
| 92 | 5.72 to 5.94 | 1.26 | 0.40 | 0.930 | Br 47% |
| 93 | 5.91 to 6.05 | 1.49 | 0.24 | 0.927 | Li 42% |
| 94 | 5.92 to 6.07 | 1.49 | 0.24 | 0.927 | Li 42% |
| 95 | 6.00 to 6.21 | 1.36 | 0.16 | 0.925 | Li 38% |
| 96 | 6.02 to 6.22 | 1.41 | 0.15 | 0.924 | Li 40% |
| 97 | 6.10 to 6.24 | 1.37 | 0.19 | 0.922 | Li 41% |
| 98 | 6.11 to 6.28 | 1.44 | 0.20 | 0.922 | Li 45% |
| 99 | 6.16 to 6.40 | 1.17 | 0.21 | 0.920 | Li 35% |
| 100 | 6.17 to 6.46 | 1.15 | 0.21 | 0.919 | Li 34% |
| 101 | 6.33 to 6.62 | 1.04 | 0.24 | 0.915 | Li 32% |
| 102 | 6.34 to 6.67 | 1.02 | 0.27 | 0.914 | Li 32% |
| 103 | 6.53 to 6.78 | 1.21 | 0.30 | 0.911 | Li 44% |
| 104 | 6.58 to 6.83 | 1.22 | 0.27 | 0.910 | Li 45% |
| 105 | 6.79 to 7.10 | 1.25 | 0.21 | 0.903 | Li 53% |
| 106 | 6.82 to 7.15 | 1.24 | 0.24 | 0.902 | Li 53% |
| 107 | 7.00 to 7.23 | 1.52 | 0.19 | 0.898 | Li 73% |
| 108 | 7.06 to 7.27 | 1.52 | 0.21 | 0.897 | Li 73% |
| 109 | 7.25 to 7.55 | 1.39 | 0.16 | 0.892 | Li 69% |
| 110 | 7.28 to 7.66 | 1.33 | 0.16 | 0.890 | Li 66% |
| 111 | 7.43 to 7.79 | 1.31 | 0.11 | 0.885 | Li 70% |
| 112 | 7.47 to 7.91 | 1.26 | 0.10 | 0.882 | Li 69% |
| 113 | 7.82 to 8.07 | 1.19 | 0.15 | 0.875 | Li 65% |
| 114 | 7.91 to 8.15 | 1.18 | 0.14 | 0.873 | Li 66% |
| 115 | 8.02 to 8.31 | 1.13 | 0.10 | 0.869 | Li 65% |
| 116 | 8.10 to 8.36 | 1.13 | 0.10 | 0.867 | Li 66% |
| 117 | 8.17 to 8.43 | 1.09 | 0.11 | 0.865 | Li 65% |
| 118 | 8.18 to 8.53 | 1.06 | 0.09 | 0.862 | Li 65% |
| 119 | 8.36 to 8.64 | 1.11 | 0.09 | 0.859 | Li 72% |
| 120 | 8.41 to 8.73 | 1.10 | 0.08 | 0.857 | Li 72% |
| 121 | 8.52 to 8.92 | 1.08 | 0.05 | 0.853 | Li 75% |
| 122 | 8.60 to 8.99 | 1.07 | 0.05 | 0.851 | Li 74% |
| 123 | 8.68 to 9.15 | 1.09 | 0.05 | 0.847 | Li 78% |
| 124 | 8.76 to 9.18 | 1.05 | 0.07 | 0.844 | Li 75% |
| 125 | 8.98 to 9.43 | 1.06 | 0.03 | 0.836 | Li 87% |
| 126 | 9.12 to 9.58 | 1.02 | 0.05 | 0.832 | Li 85% |

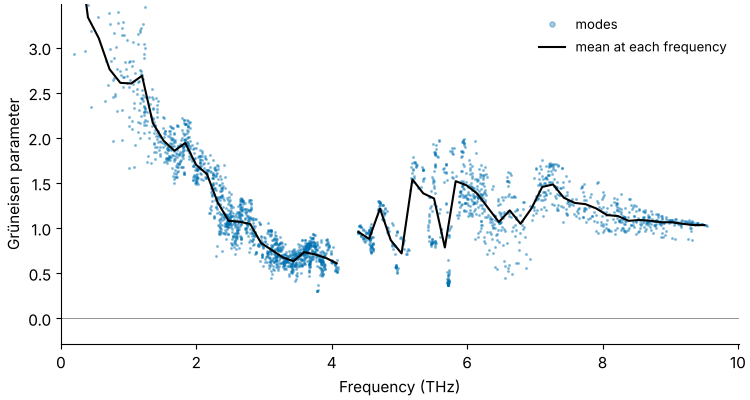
The volume Grüneisen parameters of 2,500 modes of F2 picked at random from the mesh, of which 14 lie outside the plot. A positive one softens as the crystal swells. Modes with a negative one hold 0.0% of the heat capacity at 300 K.

#### Expansion to first order

Warming at a fixed cell builds up a thermal pressure, positive in compression, whose slope with temperature is Σ c·γᵢ/V over the modes, where c is a mode's heat capacity. Letting the cell yield turns that into α = S·Σ c·γ/V. At 300 K, Cv = 2.8565 k per atom and V = 25.271 Å³ per atom, so Cv/V = 1.5606 MPa/K.

| Direction | γ, weighted by heat capacity | Thermal pressure's slope (MPa/K) | α (10⁻⁶/K) |
| --- | --- | --- | --- |
| xx | 1.485 | 2.317 | 29.68 |
| yy | 0.818 | 1.277 | 35.33 |
| zz | 1.407 | 2.196 | 34.04 |
| yz | −0.091 | −0.142 | 2.57 |
| xz | 0.000 | 0.000 | −0.17 |
| xy | 0.008 | 0.013 | 1.12 |

The first three add up to a volume coefficient of 99.0×10⁻⁶/K, and the shears are engineering strains. The tensor's principal values are 29.6, 33.3, 36.2×10⁻⁶/K. Zero-point motion alone swells the static cell by 0.91% in volume. The heat capacity at constant pressure adds T·V·α·C·α, which is 0.1034 k per atom at 300 K.

| T (K) | γ = αBV/Cv | α along a (10⁻⁶/K) | along b | along c | α volume | Volume over the static one (%) | Cp (J/(K mol of atoms)) |
| --- | --- | --- | --- | --- | --- | --- | --- |
| 30 | 1.693 | 6.30 | 17.55 | 7.68 | 32.12 | 0.947 | 4.882 |
| 40 | 1.466 | 9.46 | 21.64 | 11.05 | 42.77 | 0.984 | 7.513 |
| 50 | 1.341 | 12.26 | 24.56 | 13.95 | 51.40 | 1.031 | 9.882 |
| 75 | 1.199 | 17.87 | 29.01 | 19.82 | 67.34 | 1.181 | 14.521 |
| 100 | 1.143 | 21.71 | 31.36 | 24.09 | 77.79 | 1.364 | 17.656 |
| 125 | 1.115 | 24.26 | 32.71 | 27.04 | 84.65 | 1.567 | 19.757 |
| 150 | 1.099 | 25.98 | 33.55 | 29.06 | 89.23 | 1.785 | 21.193 |
| 200 | 1.083 | 28.00 | 34.47 | 31.49 | 94.59 | 2.246 | 22.951 |
| 250 | 1.076 | 29.06 | 34.93 | 32.78 | 97.41 | 2.727 | 23.957 |
| 300 | 1.072 | 29.68 | 35.19 | 33.54 | 99.05 | 3.218 | 24.610 |
| 350 | 1.069 | 30.07 | 35.36 | 34.01 | 100.07 | 3.716 | 25.080 |
| 400 | 1.067 | 30.33 | 35.46 | 34.33 | 100.76 | 4.218 | 25.446 |
| 450 | 1.066 | 30.51 | 35.54 | 34.55 | 101.23 | 4.723 | 25.750 |
| 500 | 1.065 | 30.64 | 35.59 | 34.71 | 101.58 | 5.230 | 26.013 |

Under 30 K the mesh is too coarse for the few modes that count. By 600 K the strain from warming has passed 1.7% in the mean or 3% in one direction, and a theory of first order gives no value.

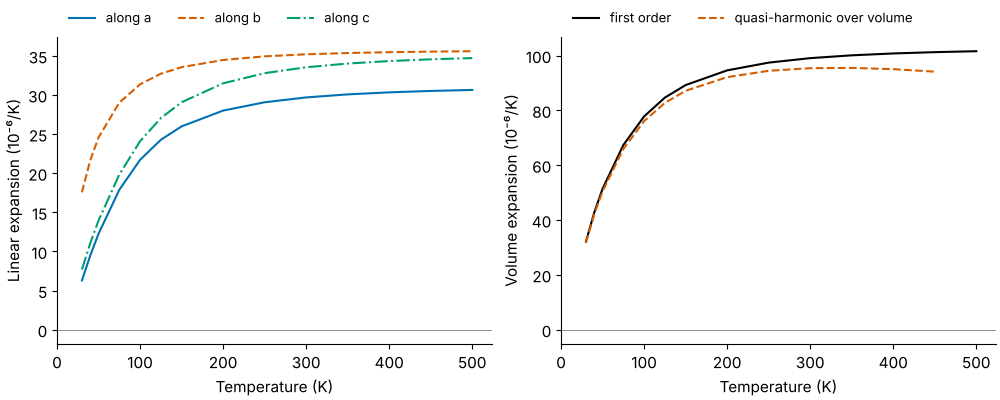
The coefficients of thermal expansion of F2, along the conventional cell's axes to first order (left) and of its volume (right). The first-order curves end before the strain from warming passes 1.7% in the mean or 3% in one direction. The quasi-harmonic curve ends where its least free energy leaves the volumes in the fit, or at 1,000 K.

#### The quasi-harmonic approximation over volume

At each of these volumes the cell's shape and the atoms were relaxed in the static potential, and the phonons were calculated again. Energies are in meV per atom, the static one being measured from the static minimum.

| Change (%) | Volume (Å³/atom) | Static energy | Static pressure (GPa) | Lowest mode (THz) | Mean (THz) | Phonons' free energy at 0 K | 300 K | 600 K | 900 K | In the fit |
| --- | --- | --- | --- | --- | --- | --- | --- | --- | --- | --- |
| −3.5 | 24.387 | 1.85 | 0.712 | 0.16 | 4.442 | 27.56 | −36.65 | −183.92 | −371.08 | yes |
| −2.0 | 24.766 | 0.57 | 0.377 | 0.15 | 4.378 | 27.16 | −38.00 | −186.53 | −374.98 | yes |
| −1.0 | 25.019 | 0.14 | 0.178 | 0.14 | 4.337 | 26.90 | −38.88 | −188.24 | −377.53 | yes |
| 0.0 | 25.271 | 0.00 | 0.000 | 0.13 | 4.296 | 26.65 | −39.76 | −189.94 | −380.07 | yes |
| 1.0 | 25.524 | 0.13 | −0.160 | 0.12 | 4.259 | 26.42 | −40.59 | −191.56 | −382.49 | yes |
| 2.0 | 25.777 | 0.49 | −0.302 | 0.11 | 4.225 | 26.21 | −41.37 | −193.08 | −384.74 | yes |
| 3.5 | 26.156 | 1.43 | −0.485 | 0.09 | 4.178 | 25.92 | −42.44 | −195.14 | −387.82 | yes |
| 5.0 | 26.535 | 2.76 | −0.633 | 0.06 | 4.138 | 25.67 | −43.40 | −197.03 | −390.63 | yes |
| 7.0 | 27.040 | 5.00 | −0.782 | 0.06i | 4.097 | 25.42 | −44.46 | −199.08 | −393.69 | no |
| 9.5 | 27.672 | 8.34 | −0.898 | 0.12i | 4.059 | 25.18 | −45.49 | −201.06 | −396.60 | no |

Modes that are imaginary or under 0.1 THz are left out of the sums, and take their entropy with them. So the fit uses the longest run of volumes round the static one in which a real lowest mode keeps a third of its frequency, the share that is left out changes by under 0.05%, the cell relaxed, and the results lie on smooth curves.

The static energy is fitted by a third-order Birch–Murnaghan curve, which gives the calculated pressures within 0.01 GPa, and the phonons' free energy by a parabola, which misses it at 300 K by at most 0.034 meV per atom. Their sum F is least at the equilibrium volume. There B = V·∂²F/∂V², α = (∂s/∂V)/B with s the entropy, and Cp = Cv + T·V·B·α².

| T (K) | Volume (Å³/atom) | B (GPa) | α volume (10⁻⁶/K) | The same to first order | Cp (J/(K mol of atoms)) |
| --- | --- | --- | --- | --- | --- |
| 0 | 25.4927 | 16.4 | 0.0 | 0.0 | 0.000 |
| 50 | 25.5238 | 16.2 | 50.5 | 51.4 | 9.974 |
| 75 | 25.5614 | 16.0 | 65.9 | 67.3 | 14.615 |
| 100 | 25.6071 | 15.8 | 76.1 | 77.8 | 17.735 |
| 125 | 25.6581 | 15.7 | 82.7 | 84.6 | 19.811 |
| 150 | 25.7123 | 15.5 | 87.1 | 89.2 | 21.217 |
| 200 | 25.8283 | 15.1 | 92.1 | 94.6 | 22.908 |
| 250 | 25.9492 | 14.8 | 94.4 | 97.4 | 23.844 |
| 300 | 26.0732 | 14.5 | 95.4 | 99.0 | 24.423 |
| 350 | 26.1978 | 14.2 | 95.5 | 100.1 | 24.814 |
| 400 | 26.3229 | 14.0 | 95.0 | 100.8 | 25.093 |
| 450 | 26.4475 | 13.8 | 94.1 | 101.2 | 25.301 |

By 500 K the least free energy has left the volumes in the fit, and no value is given.

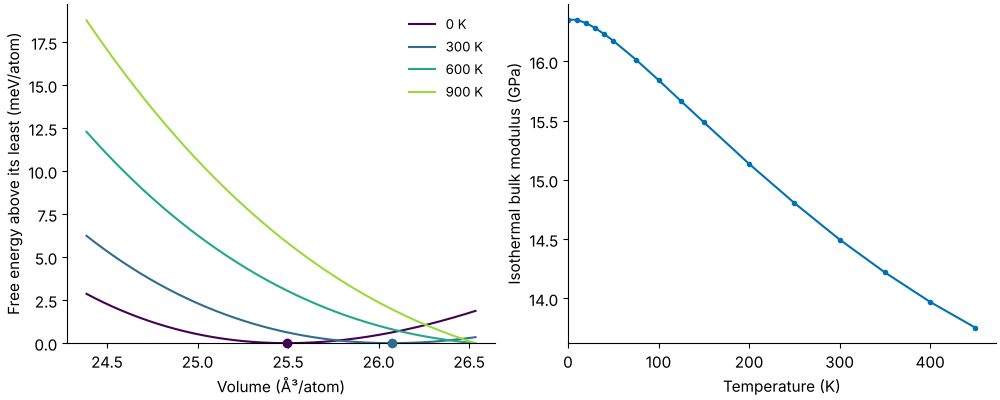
The fitted quasi-harmonic free energy of F2 against volume, each curve measured from its own lowest value, with a dot on each minimum that lies inside the range (left). The bulk modulus is the curvature at the minimum (right).

#### Error bars

The first-order calculation was repeated with a supercell of 126 atoms, a mesh of 8×4×4 and strains of ±1.0%. Its lowest mode is 0.18 THz. At 300 K the two runs give the following.

| Run | α along a (10⁻⁶/K) | along b | along c | α volume | γ = αBV/Cv | Static B (GPa) | Cp (J/(K mol of atoms)) | Entropy (J/(K mol of atoms)) |
| --- | --- | --- | --- | --- | --- | --- | --- | --- |
| Main | 29.68 | 35.19 | 33.54 | 99.05 | 1.07 | 16.88 | 24.61 | 38.97 |
| Repeated | 28.79 | 36.34 | 33.66 | 99.19 | 1.07 | 16.90 | 24.61 | 39.02 |

The fit over volume was repeated without an outer volume.

| Fit | B (GPa) | α volume (10⁻⁶/K) |
| --- | --- | --- |
| All volumes | 14.50 | 95.38 |
| Without the smallest | 14.97 | 91.47 |
| Without the largest | 14.20 | 99.31 |

The potential was tested against r²SCAN+rVV10 (with parallel spins, and no U) in a cell of 42 atoms of F2, at rest and with every atom moved at random by about 0.06 Å along each axis, one way and then the opposite way. The part of the forces that changes sign is harmonic, and the part that keeps its sign is anharmonic.

| Part | DFT's rms force (eV/Å) | The potential's over DFT's, by least squares | Rms miss |
| --- | --- | --- | --- |
| Harmonic | 0.3920 | 0.99 | 4% |
| Anharmonic | 0.0850 | 0.99 | 5% |

Scaling each set of constants to match DFT gives a further row. The expansion goes as the cubic constants over the square of the harmonic ones, γ as their plain ratio, B as the harmonic ones, and the entropy as −1.5R times their logarithm.

| Value | Source | Arithmetic | Change |
| --- | --- | --- | --- |
| Volume expansion, first order (10⁻⁶/K) | supercell, mesh and strain | 99.19 − 99.05 | 0.14 |
| Volume expansion, first order (10⁻⁶/K) | the two theories | 95.38 − 99.05 | −3.67 |
| Volume expansion, first order (10⁻⁶/K) | the potential against DFT | 99.05 × (0.99²/0.99 − 1) | −0.99 |
| Volume expansion, quasi-harmonic over volume (10⁻⁶/K) | the two theories | 99.05 − 95.38 | 3.67 |
| Volume expansion, quasi-harmonic over volume (10⁻⁶/K) | the fit's range | 99.31 − 95.38 | 3.93 |
| Volume expansion, quasi-harmonic over volume (10⁻⁶/K) | the potential against DFT | 95.38 × (0.99²/0.99 − 1) | −0.95 |
| Grüneisen parameter, αBV/Cv | supercell, mesh and strain | 1.07 − 1.07 | 0.00 |
| Grüneisen parameter, αBV/Cv | the two theories | −3.67 × 0.0108, which is BV/Cv in 10⁶ K | −0.04 |
| Grüneisen parameter, αBV/Cv | the potential against DFT | 1.07 × (0.99/0.99 − 1) | 0.00 |
| Cp (J/(K mol of atoms)) | supercell, mesh and strain | 24.61 − 24.61 | 0.00 |
| Cp (J/(K mol of atoms)) | the expansion's bar | 2 × 3.80/99.05 × 0.86, which is Cp − Cv | 0.07 |
| Vibrational entropy (J/(K mol of atoms)) | supercell, mesh and strain | 39.02 − 38.97 | 0.05 |
| Vibrational entropy (J/(K mol of atoms)) | the potential against DFT | 1.5R × ln 0.99 | −0.13 |
| Static bulk modulus (GPa) | supercell, mesh and strain | 16.90 − 16.88 | 0.02 |
| Static bulk modulus (GPa) | the potential against DFT | 16.88 × (1/0.99 − 1) | 0.17 |
| Bulk modulus, quasi-harmonic over volume (GPa) | the fit's range | 14.97 − 14.50 | 0.47 |
| Bulk modulus, quasi-harmonic over volume (GPa) | the potential against DFT | 14.50 × (1/0.99 − 1) | 0.15 |

A value's bar is the root of the sum of the squares of its changes, and at least one in the last place that is printed.

### The polymorph's values

| At 300 K | Value | Error bar | The bar covers |
| --- | --- | --- | --- |
| Volume expansion, first order (10⁻⁶/K) | 99.0 | ±3.8 | supercell, mesh and strain; the two theories; the potential against DFT |
| Volume expansion, quasi-harmonic over volume (10⁻⁶/K) | 95.4 | ±5.5 | the two theories; the fit's range; the potential against DFT |
| Grüneisen parameter, αBV/Cv | 1.07 | ±0.04 | supercell, mesh and strain; the two theories; the potential against DFT |
| Cp (J/(K mol of atoms)) | 24.61 | ±0.07 | supercell, mesh and strain; the expansion's bar |
| Vibrational entropy (J/(K mol of atoms)) | 38.97 | ±0.14 | supercell, mesh and strain; the potential against DFT |
| Static bulk modulus (GPa) | 16.9 | ±0.2 | supercell, mesh and strain; the potential against DFT |
| Bulk modulus, quasi-harmonic over volume (GPa) | 14.5 | ±0.5 | the fit's range; the potential against DFT |
| Cp (J/(g K)) | 0.375 | ±0.001 | supercell, mesh and strain; the expansion's bar |
| Debye temperature of the hot limit, from the mean square frequency (K) | 302 | not calculated | nothing |

The linear expansion of F2 at 300 K, to first order and in 10⁻⁶/K, is:

| Run | Along a | Along b | Along c | Least principal value | Middle | Greatest |
| --- | --- | --- | --- | --- | --- | --- |
| Main | 29.7 | 35.2 | 33.5 | 29.6 | 33.3 | 36.2 |
| Repeated with other settings | 28.8 | 36.3 | 33.7 | 28.6 | 34.0 | 36.6 |

As a test, six supercells were drawn from the harmonic phonons' own distribution of displacements, with zero-point motion. This is the rms force that the harmonic constants miss in them, as a share of the whole, at the first of 100, 300 and 600 K where it passes 40%. A large share need not shift an element's mean frequency much.

| T (K) | All atoms of F2 | Li | Fe | Br | Sn |
| --- | --- | --- | --- | --- | --- |
| 300 | 35% | 53% | 32% | 33% | 25% |
| 600 | 46% | 65% | 40% | 44% | 36% |

No bar covers anharmonicity beyond the quasi-harmonic level or the functional's error. The test against DFT enters only as overall ratios of the forces in a fixed cell, and strains nothing, so the potential's error can be far over these bars, most of all in the bulk modulus. The potential has no spins, so magnetic order, its heat capacity and its coupling to the lattice are left out. In F2 46% of the rms force at 600 K isn't harmonic, so its values at that temperature and above are rough. For Li in F2 53% of the rms force isn't harmonic at 300 K, so that element's motion is rough from there. No separate long-range electric term is added to the phonons, so the splitting of longitudinal from transverse optical modes is missing at Γ and rough near it. Values above room temperature assume that the phase survives.

The route over volume fits a parabola to the phonons' free energy and entropy. On the same volumes, other polynomials give:

| T (K) | Fit | Volume expansion (10⁻⁶/K) | Bulk modulus (GPa) |
| --- | --- | --- | --- |
| 300 | Parabola, as above | 95.4 | 14.5 |
| 300 | Cubic | 86.9 | 15.8 |
| 300 | Quartic | 88.6 | 15.3 |

So these quasi-harmonic values hang on the fit's order, which no bar covers. The higher orders also follow the noise more, so they don't replace the parabola's.

## Inelastic neutron scattering of polymorph F2

The phonons here are calculated in the learned interatomic potential that was used for the structure search.

A neutron that creates a phonon loses that phonon's energy, so the scattering at each momentum transfer Q maps the spectrum. For one mode of angular frequency ω and eigenvector e, the strength is |Σ b·exp(−Q·U·Q/2)·(Q·e)/√m|²·(n + 1)·ħ/(2ω). Σ runs over the primitive cell's N atoms, b is the natural element's coherent scattering length in pymatgen's table, U the atom's mean square displacement, m its mass and n the mode's occupation. The dynamical matrix is taken at Q with the atoms' positions in its phases, so e already holds the phase factor through which the atoms interfere. S(Q, E) is the sum of the strengths in an energy bin, averaged over the directions of Q, and divided by N and by the bin's width. Modes under 0.1 THz are left out.

Polymorph F2's values are those of ordering F2-1 (P-1, 42 atoms) alone. It stands for 100% of the weight at 300 K, which is its own and that of any other orderings that weren't calculated and are assigned to it. It is periodic, so disorder among the sites isn't included.

### Polymorph F2

The phonons are the learned potential's, from a supercell of 252 atoms. In each of 40 shells of Q, 0.25 1/Å thick, 100 vectors were drawn at random. The table gives S(Q, E) in thousandths of fm² per meV and atom, averaged over ranges of Q in 1/Å. Empty rows are skipped. Below the optical modes the scattering comes from few of the vectors, and is the least sure. Warming fills the low modes, but its thermal factor also weakens every one-phonon line, so the warm spectrum can lie under the cold one at high energies.

| Energy (meV) | 20 K, Q 0 to 2 | 20 K, Q 2 to 4 | 20 K, Q 4 to 6 | 20 K, Q 6 to 8 | 20 K, Q 8 to 10 | 300 K, Q 2 to 10 |
| --- | --- | --- | --- | --- | --- | --- |
| 0.0 to 1.0 | 0.7 | 11.6 | 14.1 | 79.4 | 217.6 | 377.7 |
| 1.0 to 2.1 | 2.0 | 25.4 | 40.6 | 101.2 | 183.5 | 373.6 |
| 2.1 to 3.1 | 2.3 | 39.7 | 83.7 | 164.2 | 222.8 | 464.4 |
| 3.1 to 4.1 | 4.4 | 46.8 | 123.0 | 206.3 | 367.3 | 531.2 |
| 4.1 to 5.2 | 6.0 | 62.4 | 136.6 | 302.2 | 452.4 | 560.0 |
| 5.2 to 6.2 | 7.3 | 87.0 | 183.1 | 339.2 | 444.7 | 587.4 |
| 6.2 to 7.2 | 7.3 | 61.9 | 151.4 | 268.3 | 417.3 | 416.7 |
| 7.2 to 8.2 | 10.0 | 74.4 | 196.8 | 336.0 | 472.8 | 446.4 |
| 8.2 to 9.3 | 6.4 | 52.6 | 130.2 | 229.6 | 347.1 | 280.7 |
| 9.3 to 10.3 | 9.8 | 81.4 | 197.5 | 336.2 | 527.8 | 387.0 |
| 10.3 to 11.3 | 9.4 | 61.4 | 146.1 | 273.5 | 426.1 | 280.4 |
| 11.3 to 12.4 | 4.4 | 40.8 | 94.7 | 158.7 | 257.2 | 165.8 |
| 12.4 to 13.4 | 5.9 | 45.9 | 109.8 | 211.5 | 317.5 | 190.2 |
| 13.4 to 14.4 | 5.7 | 43.2 | 121.1 | 211.9 | 312.5 | 181.0 |
| 14.4 to 15.5 | 6.6 | 49.0 | 132.0 | 251.4 | 362.4 | 194.0 |
| 15.5 to 16.5 | 4.0 | 36.5 | 102.7 | 168.8 | 265.1 | 141.5 |
| 16.5 to 17.5 | 0.8 | 7.5 | 23.1 | 45.5 | 62.2 | 33.3 |
| 17.5 to 18.6 | 0.8 | 6.5 | 17.0 | 26.4 | 42.2 | 20.9 |
| 18.6 to 19.6 | 2.3 | 13.5 | 43.8 | 72.5 | 110.2 | 53.2 |
| 19.6 to 20.6 | 2.5 | 12.4 | 35.0 | 66.6 | 107.0 | 46.8 |
| 20.6 to 21.6 | 1.4 | 7.7 | 18.8 | 32.2 | 57.9 | 23.4 |
| 21.6 to 22.7 | 2.8 | 12.3 | 32.7 | 61.1 | 81.5 | 36.3 |
| 22.7 to 23.7 | 4.0 | 20.6 | 52.6 | 103.4 | 150.1 | 60.9 |
| 23.7 to 24.7 | 2.4 | 11.7 | 32.1 | 59.3 | 84.4 | 33.6 |
| 24.7 to 25.8 | 3.4 | 15.0 | 40.8 | 72.3 | 105.0 | 40.6 |
| 25.8 to 26.8 | 2.2 | 9.8 | 27.7 | 48.6 | 71.3 | 27.5 |
| 26.8 to 27.8 | 2.1 | 10.0 | 29.2 | 52.5 | 69.5 | 28.0 |
| 27.8 to 28.9 | 1.1 | 4.8 | 11.9 | 23.0 | 32.6 | 11.9 |
| 28.9 to 29.9 | 1.3 | 8.8 | 20.7 | 35.8 | 47.3 | 17.4 |
| 29.9 to 30.9 | 1.0 | 6.9 | 16.4 | 26.0 | 34.0 | 12.7 |
| 30.9 to 32.0 | 0.8 | 4.1 | 10.7 | 18.1 | 24.7 | 8.5 |
| 32.0 to 33.0 | 0.6 | 4.4 | 10.8 | 17.8 | 24.1 | 8.6 |
| 33.0 to 34.0 | 1.4 | 8.3 | 21.2 | 37.2 | 47.1 | 17.4 |
| 34.0 to 35.0 | 1.5 | 8.3 | 19.1 | 32.4 | 44.6 | 15.5 |
| 35.0 to 36.1 | 1.3 | 7.8 | 18.3 | 30.2 | 41.2 | 14.0 |
| 36.1 to 37.1 | 0.6 | 4.6 | 11.8 | 18.5 | 25.5 | 8.5 |
| 37.1 to 38.1 | 0.5 | 2.9 | 7.4 | 10.4 | 14.7 | 4.9 |
| 38.1 to 39.2 | 0.3 | 2.0 | 5.6 | 8.4 | 10.4 | 3.5 |
| 39.2 to 40.2 | 0.1 | 0.5 | 1.1 | 1.8 | 2.4 | 0.8 |

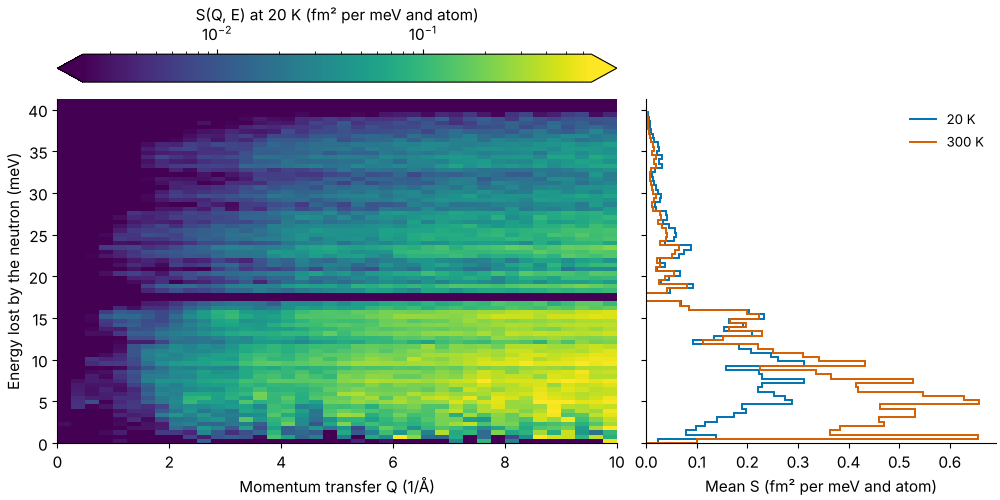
The coherent one-phonon scattering by a powder of F2 at 20 K (left, on a logarithmic scale), and its mean over Q from 2 to 10 1/Å at two temperatures (right). The speckle comes from sampling 100 vectors in each shell of Q.

These are the peaks of the mean spectrum at 20 K. A peak is a bin, 0.52 meV wide, that stands over three combined standard errors above the dip between it and any higher one. The search starts after the first bin that lies wholly above 0.1 THz, and at most the ten highest are listed.

| Energy (meV) | THz | S (fm² per meV and atom) | Standard error of S over ten batches of directions |
| --- | --- | --- | --- |
| 4.9 | 1.18 | 0.2883 | ±0.0190 |
| 7.5 | 1.81 | 0.3120 | ±0.0085 |
| 9.5 | 2.31 | 0.3114 | ±0.0065 |
| 13.1 | 3.18 | 0.2081 | ±0.0028 |
| 14.2 | 3.43 | 0.1911 | ±0.0033 |
| 15.2 | 3.68 | 0.2332 | ±0.0062 |
| 18.8 | 4.55 | 0.0917 | ±0.0019 |
| 20.4 | 4.92 | 0.0661 | ±0.0019 |
| 23.4 | 5.67 | 0.0879 | ±0.0025 |
| 25.0 | 6.04 | 0.0594 | ±0.0021 |

### Limits

As a test, six supercells were drawn from the harmonic phonons' own distribution of displacements, with zero-point motion. This is the rms force that the harmonic constants miss in them, as a share of the whole, at the first of 100, 300 and 600 K where it passes 40%. A large share need not shift an element's mean frequency much.

| T (K) | All atoms of F2 | Li | Fe | Br | Sn |
| --- | --- | --- | --- | --- | --- |
| 300 | 35% | 53% | 32% | 33% | 25% |
| 600 | 46% | 65% | 40% | 44% | 36% |

The bars cover the sampling alone. Incoherent scattering, absorption, scattering by several phonons and the modes' widths are left out, as is which Q and E an instrument can reach. In F2 46% of the rms force at 600 K isn't harmonic, so its values at that temperature and above are rough. For Li in F2 53% of the rms force isn't harmonic at 300 K, so that element's motion is rough from there. No separate long-range electric term is added to the phonons, so the splitting of longitudinal from transverse optical modes is missing at Γ and rough near it. The potential has no spins, and magnetic scattering is left out.

## Powder patterns and thermal motion of polymorph F2

DFT here is VASP in r²SCAN+rVV10.

The phonons here are calculated in the learned interatomic potential that was used for the structure search.

A powder pattern is how a laboratory would recognise the phase. The lines' places follow from the cell by Bragg's law, λ = 2d sin θ, and their strengths from the structure factor F = Σ f·exp(−2π² g·U·g)·exp(2πi g·r), summed over the atoms. Here g is the reciprocal vector of length 1/d, r an atom's place, U its tensor of mean square displacements, and f its scattering strength. For X-rays f starts at the atomic number and falls with sin θ/λ, and for neutrons it's a fixed length, which doesn't grow with the atomic number. Both come from standard tables for neutral, natural atoms. The wavelength is set to λ = 1.5406 Å (copper Kα₁) throughout.

Polymorph F2's values are those of ordering F2-1 (P-1, 42 atoms) alone. It stands for 100% of the weight at 300 K, which is its own and that of any other orderings that weren't calculated and are assigned to it. It is periodic, so disorder among the sites isn't included.

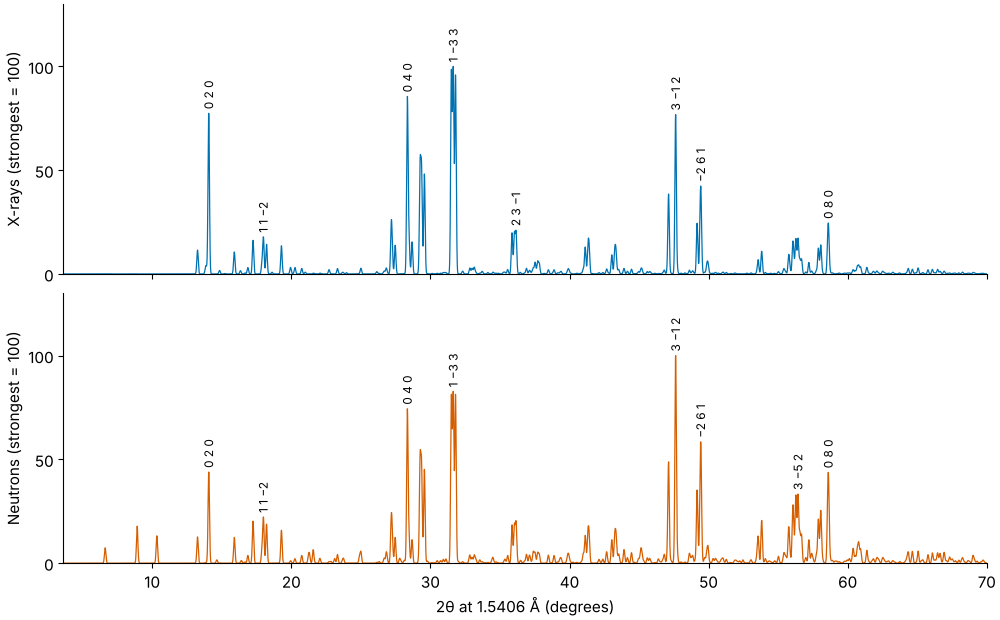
The calculated powder pattern of F2, for X-rays (top) and neutrons (bottom). Lines are given a full width of 0.12°, and some strong peaks are labelled, in the conventional cell of F2, by the reflection that adds the most at their top.

### Polymorph F2

DFT's static cell, in P-1, has a = 6.523, b = 12.632 and c = 13.732 Å, with α = 97.0°, β = 103.7° and γ = 95.0°. The thermal strain comes from the learned potential's phonons in twelve strained cells. To first order it is the elastic compliance times Σ E·γ/V, where E is a mode's energy with its zero-point part, γ its Grüneisen tensor and V the volume. At 300 K that gives 0.98%, 1.09% and 1.12% along a, b and c. The cell then has a = 6.587, b = 12.770 and c = 13.886 Å, with α = 96.9°, β = 103.7° and γ = 94.9°, which is 3.3% larger in volume. The fractional coordinates are left as DFT's.

#### Thermal motion

An atom of mass m has U = Σ E·e·e*/(m·ω²), averaged over the mesh's wave vectors and summed over the branches, where E is a mode's energy with its zero-point part and e the atom's part of its eigenvector. These come from the learned potential's harmonic phonons, on a mesh of 12×6×6. A finite mesh misses a little of the longest waves' motion. At 300 K the distinct sites have the following, in Å², with B = 8π²U for the mean.

| Element and Wyckoff letter | x | y | z | Least U | Middle | Greatest | Mean U | B |
| --- | --- | --- | --- | --- | --- | --- | --- | --- |
| Li i | 0.2962 | 0.2507 | 0.6746 | 0.0251 | 0.0275 | 0.0467 | 0.0331 | 2.61 |
| Li i | 0.9886 | 0.7495 | 0.8918 | 0.0252 | 0.0296 | 0.0513 | 0.0354 | 2.79 |
| Li i | 0.5589 | 0.7494 | 0.0326 | 0.0253 | 0.0274 | 0.0475 | 0.0334 | 2.64 |
| Li i | 0.7254 | 0.2503 | 0.5346 | 0.0250 | 0.0296 | 0.0512 | 0.0353 | 2.79 |
| Fe i | 0.4232 | 0.7504 | 0.7606 | 0.0135 | 0.0145 | 0.0244 | 0.0175 | 1.38 |
| Fe i | 0.1599 | 0.2513 | 0.4031 | 0.0136 | 0.0144 | 0.0247 | 0.0176 | 1.39 |
| Br i | 0.9331 | 0.1293 | 0.6650 | 0.0139 | 0.0200 | 0.0228 | 0.0189 | 1.49 |
| Br i | 0.2002 | 0.8651 | 0.6299 | 0.0140 | 0.0161 | 0.0215 | 0.0172 | 1.36 |
| Br i | 0.1962 | 0.6278 | 0.0220 | 0.0139 | 0.0191 | 0.0230 | 0.0186 | 1.47 |
| Br i | 0.6079 | 0.6286 | 0.8669 | 0.0152 | 0.0197 | 0.0235 | 0.0195 | 1.54 |
| Br i | 0.2229 | 0.3736 | 0.8387 | 0.0134 | 0.0202 | 0.0231 | 0.0189 | 1.49 |
| Br i | 0.5134 | 0.1296 | 0.8038 | 0.0135 | 0.0211 | 0.0223 | 0.0190 | 1.50 |
| Br i | 0.0631 | 0.6343 | 0.7265 | 0.0138 | 0.0158 | 0.0217 | 0.0171 | 1.35 |
| Br i | 0.6549 | 0.8709 | 0.4907 | 0.0153 | 0.0207 | 0.0236 | 0.0199 | 1.57 |
| Br i | 0.3590 | 0.8708 | 0.9007 | 0.0155 | 0.0206 | 0.0236 | 0.0199 | 1.57 |
| Br i | 0.7651 | 0.8640 | 0.7589 | 0.0140 | 0.0157 | 0.0211 | 0.0170 | 1.34 |
| Br i | 0.9029 | 0.6286 | 0.4564 | 0.0156 | 0.0194 | 0.0237 | 0.0196 | 1.55 |
| Br i | 0.5020 | 0.3663 | 0.4023 | 0.0143 | 0.0158 | 0.0216 | 0.0172 | 1.36 |
| Br i | 0.9289 | 0.8715 | 0.0558 | 0.0140 | 0.0204 | 0.0236 | 0.0193 | 1.53 |
| Br i | 0.6659 | 0.3728 | 0.6973 | 0.0140 | 0.0196 | 0.0223 | 0.0186 | 1.47 |
| Sn i | 0.8684 | 0.2512 | 0.8212 | 0.0118 | 0.0121 | 0.0184 | 0.0141 | 1.11 |

| T (K) | Mean U of Li | Mean U of Fe | Mean U of Br | Mean U of Sn |
| --- | --- | --- | --- | --- |
| 0 | 0.0113 | 0.0026 | 0.0025 | 0.0016 |
| 100 | 0.0157 | 0.0064 | 0.0066 | 0.0050 |
| 200 | 0.0244 | 0.0119 | 0.0125 | 0.0095 |
| 300 | 0.0343 | 0.0175 | 0.0186 | 0.0141 |
| 400 | 0.0446 | 0.0232 | 0.0247 | 0.0188 |
| 600 | 0.0657 | 0.0347 | 0.0370 | 0.0281 |
| 900 | 0.0978 | 0.0519 | 0.0554 | 0.0420 |

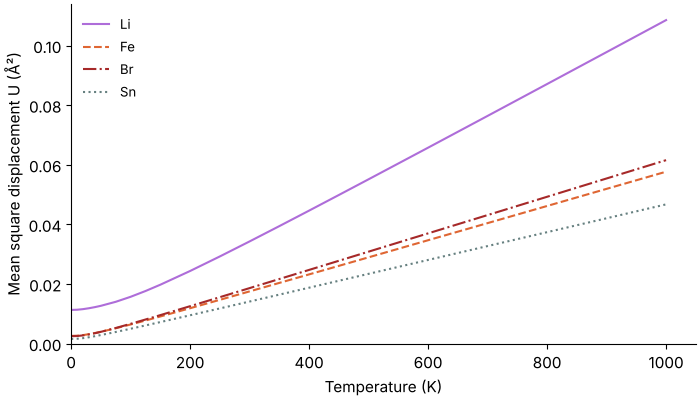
The harmonic mean square displacement along one direction in F2, averaged over directions and over each element's atoms. What remains at 0 K is zero-point motion.

#### The strongest X-ray line, worked through

For 1 −3 3, d = 2.8254 Å, so 2θ = 31.64° and sin θ/λ = 0.1770 per Å. Each element's sum is over its atoms in the calculated cell of 42, and holds their phases and thermal factors.

| Element | f (electrons) | Sum, real part | Imaginary part |
| --- | --- | --- | --- |
| Li | 1.81 | −6.447 | 0.000 |
| Fe | 20.85 | −3.276 | 0.000 |
| Br | 28.80 | −21.839 | 0.000 |
| Sn | 41.67 | −1.703 | 0.000 |

Adding f times each sum gives |F| = 779.9 electrons. The line's strength is |F|² times the number of equivalent reflections, 2, times the Lorentz and polarisation factor (1 + cos²2θ)/(sin²θ·cos θ) = 24.1. Neutrons have the same form without the factor 1 + cos²2θ.

#### Lines

From 2θ = 3.1° to 70°, 250 distinct reflections reach 1% of the strongest for X-rays or for neutrons. These are the 150 strongest. Reflections that overlap are listed apart.

| h k l | d (Å) | 2θ (°) | Equivalents | X-ray F (electrons) | X-ray strength (strongest = 100) | Neutron F (fm) | Neutron strength (strongest = 100) |
| --- | --- | --- | --- | --- | --- | --- | --- |
| 0 0 1 | 13.3452 | 6.62 | 2 | 2.1 | 0.0 | 11.7 | 9.3 |
| 0 1 −1 | 9.9072 | 8.92 | 2 | 4.2 | 0.0 | 24.3 | 22.2 |
| 0 1 1 | 8.5543 | 10.33 | 2 | 4.8 | 0.0 | 24.2 | 16.5 |
| 0 0 2 | 6.6726 | 13.26 | 2 | 109.0 | 11.9 | 30.4 | 15.8 |
| 1 0 −1 | 6.3912 | 13.84 | 2 | 62.1 | 3.5 | 4.3 | 0.3 |
| 0 2 0 | 6.2934 | 14.06 | 2 | 270.0 | 64.9 | 47.2 | 33.9 |
| 0 1 −2 | 6.2876 | 14.07 | 2 | 132.9 | 15.7 | 37.5 | 21.4 |
| 0 1 2 | 5.5685 | 15.90 | 2 | 125.0 | 10.8 | 36.0 | 15.4 |
| 1 0 1 | 5.2495 | 16.88 | 2 | 72.1 | 3.2 | 20.8 | 4.6 |
| 1 −1 1 | 5.1371 | 17.25 | 2 | 169.1 | 16.8 | 49.8 | 25.3 |
| 0 2 −2 | 4.9536 | 17.89 | 2 | 95.5 | 5.0 | 28.2 | 7.5 |
| 1 1 −2 | 4.9251 | 18.00 | 2 | 182.4 | 17.9 | 53.5 | 26.8 |
| −1 1 2 | 4.8654 | 18.22 | 2 | 168.1 | 14.8 | 50.7 | 23.5 |
| 1 1 1 | 4.5976 | 19.29 | 2 | 163.0 | 12.4 | 49.0 | 19.7 |
| 0 0 3 | 4.4484 | 19.94 | 2 | 86.6 | 3.3 | 13.8 | 1.5 |
| 0 2 2 | 4.2771 | 20.75 | 2 | 82.6 | 2.7 | 25.5 | 4.6 |
| 0 3 −1 | 4.1810 | 21.23 | 2 | 1.9 | 0.0 | 23.7 | 3.8 |
| 1 0 −3 | 4.1669 | 21.31 | 2 | 12.9 | 0.1 | 26.0 | 4.6 |
| 1 0 2 | 4.1156 | 21.57 | 2 | 32.4 | 0.4 | 35.0 | 8.1 |
| 1 1 −3 | 4.0272 | 22.05 | 2 | 19.9 | 0.1 | 20.0 | 2.5 |
| 0 3 1 | 3.8450 | 23.11 | 2 | 2.9 | 0.0 | 22.0 | 2.8 |
| 0 3 −2 | 3.8115 | 23.32 | 2 | 92.8 | 2.7 | 30.2 | 5.2 |
| 1 2 −3 | 3.5726 | 24.90 | 2 | 20.7 | 0.1 | 27.8 | 3.9 |
| 1 −3 1 | 3.5584 | 25.00 | 2 | 102.3 | 2.8 | 36.5 | 6.6 |
| 0 3 2 | 3.3389 | 26.68 | 2 | 73.4 | 1.3 | 25.8 | 2.9 |
| 1 3 −2 | 3.3203 | 26.83 | 2 | 96.1 | 2.2 | 36.0 | 5.6 |
| 1 0 3 | 3.2789 | 27.17 | 2 | 250.9 | 14.3 | 60.6 | 15.5 |
| 1 1 −4 | 3.2735 | 27.22 | 2 | 256.4 | 14.9 | 62.0 | 16.2 |
| −1 3 2 | 3.2659 | 27.29 | 2 | 101.8 | 2.3 | 37.7 | 6.0 |
| −2 1 1 | 3.2444 | 27.47 | 2 | 253.6 | 14.3 | 61.2 | 15.5 |
| 1 2 2 | 3.2079 | 27.79 | 2 | 4.7 | 0.0 | 26.6 | 2.9 |
| 0 4 0 | 3.1467 | 28.34 | 2 | 609.3 | 77.3 | 146.1 | 83.2 |
| −1 1 4 | 3.1420 | 28.38 | 2 | 263.5 | 14.4 | 56.7 | 12.5 |
| 1 −2 3 | 3.1328 | 28.47 | 2 | 265.2 | 14.5 | 57.3 | 12.7 |
| 2 1 −1 | 3.1099 | 28.68 | 2 | 279.4 | 15.8 | 60.8 | 14.1 |
| 1 3 1 | 3.0539 | 29.22 | 2 | 79.4 | 1.2 | 32.0 | 3.8 |
| 1 1 3 | 3.0498 | 29.26 | 2 | 510.1 | 50.6 | 124.2 | 56.6 |
| 1 2 −4 | 3.0391 | 29.37 | 2 | 505.1 | 49.2 | 123.0 | 55.1 |
| −2 2 1 | 3.0187 | 29.57 | 2 | 509.5 | 49.4 | 123.9 | 55.2 |
| −1 2 4 | 2.8373 | 31.51 | 2 | 772.7 | 99.1 | 175.8 | 98.7 |
| 1 −3 3 | 2.8254 | 31.64 | 2 | 779.9 | 100.0 | 177.7 | 100.0 |
| 2 2 −1 | 2.8112 | 31.81 | 2 | 776.1 | 97.9 | 177.5 | 98.8 |
| 1 2 3 | 2.7253 | 32.84 | 2 | 133.0 | 2.7 | 35.4 | 3.7 |
| 1 3 −4 | 2.7132 | 32.99 | 2 | 126.0 | 2.4 | 33.8 | 3.3 |
| −2 3 1 | 2.7007 | 33.14 | 2 | 139.8 | 2.9 | 36.9 | 3.9 |
| 0 2 −5 | 2.5973 | 34.50 | 2 | 81.1 | 0.9 | 32.4 | 2.8 |
| 2 2 1 | 2.5229 | 35.55 | 2 | 130.7 | 2.2 | 42.4 | 4.6 |
| −1 3 4 | 2.5019 | 35.86 | 2 | 404.2 | 20.5 | 95.7 | 23.0 |
| 1 −4 3 | 2.4902 | 36.04 | 2 | 395.4 | 19.4 | 93.8 | 21.9 |
| 2 3 −1 | 2.4823 | 36.16 | 2 | 403.9 | 20.1 | 96.1 | 22.8 |
| −2 3 3 | 2.4337 | 36.90 | 2 | 139.1 | 2.3 | 45.7 | 5.0 |
| 1 −5 1 | 2.4214 | 37.10 | 2 | 98.8 | 1.1 | 36.9 | 3.2 |
| 0 3 −5 | 2.4175 | 37.16 | 2 | 95.2 | 1.0 | 33.4 | 2.6 |
| 2 3 −3 | 2.4031 | 37.39 | 2 | 154.4 | 2.7 | 50.0 | 5.8 |
| 1 3 3 | 2.3947 | 37.53 | 2 | 222.8 | 5.6 | 49.5 | 5.7 |
| 1 4 −4 | 2.3834 | 37.71 | 2 | 231.3 | 6.0 | 52.0 | 6.2 |
| −2 4 1 | 2.3764 | 37.83 | 2 | 212.1 | 5.0 | 47.6 | 5.2 |
| 0 2 5 | 2.3376 | 38.48 | 2 | 135.5 | 2.0 | 46.5 | 4.8 |
| 2 −4 1 | 2.3138 | 38.89 | 2 | 139.9 | 2.1 | 45.9 | 4.6 |
| −1 5 2 | 2.2601 | 39.85 | 2 | 111.8 | 1.2 | 41.7 | 3.6 |
| 1 −2 5 | 2.2554 | 39.94 | 2 | 135.7 | 1.8 | 43.0 | 3.8 |
| 0 4 −5 | 2.2001 | 40.99 | 2 | 151.0 | 2.1 | 50.8 | 5.1 |
| −1 4 4 | 2.1930 | 41.13 | 2 | 376.9 | 13.1 | 90.9 | 16.2 |
| 1 −5 3 | 2.1828 | 41.33 | 2 | 368.1 | 12.4 | 88.8 | 15.3 |
| 2 4 −1 | 2.1787 | 41.41 | 2 | 356.7 | 11.6 | 86.3 | 14.4 |
| 3 0 0 | 2.1179 | 42.66 | 2 | 115.9 | 1.1 | 41.3 | 3.1 |
| 0 3 5 | 2.1164 | 42.69 | 2 | 122.1 | 1.3 | 41.4 | 3.1 |
| 1 4 3 | 2.1000 | 43.04 | 2 | 336.9 | 9.5 | 84.3 | 12.9 |
| 1 5 −4 | 2.0903 | 43.25 | 2 | 346.1 | 9.9 | 86.9 | 13.5 |
| −2 5 1 | 2.0865 | 43.33 | 2 | 347.4 | 9.9 | 87.5 | 13.7 |
| 3 1 −3 | 2.0836 | 43.39 | 2 | 140.1 | 1.6 | 47.0 | 3.9 |
| −1 2 6 | 2.0776 | 43.52 | 2 | 157.7 | 2.0 | 48.8 | 4.2 |
| 2 −2 4 | 2.0602 | 43.91 | 2 | 172.2 | 2.4 | 60.9 | 6.5 |
| 3 1 0 | 2.0492 | 44.16 | 2 | 121.0 | 1.2 | 40.4 | 2.8 |
| −2 1 6 | 2.0362 | 44.46 | 2 | 174.2 | 2.4 | 60.5 | 6.3 |
| 2 4 1 | 2.0072 | 45.13 | 2 | 160.5 | 1.9 | 51.9 | 4.5 |
| 1 −4 5 | 2.0040 | 45.21 | 2 | 159.0 | 1.9 | 50.3 | 4.2 |
| 3 2 −3 | 1.9883 | 45.59 | 2 | 124.0 | 1.1 | 41.3 | 2.8 |
| 3 2 0 | 1.9389 | 46.82 | 2 | 154.0 | 1.6 | 52.2 | 4.3 |
| −2 5 3 | 1.9303 | 47.04 | 2 | 135.9 | 1.3 | 46.7 | 3.4 |
| 0 1 −7 | 1.9271 | 47.12 | 2 | 761.3 | 39.5 | 196.8 | 59.9 |
| 3 −1 2 | 1.9078 | 47.63 | 2 | 770.9 | 39.5 | 201.5 | 61.7 |
| 3 0 −5 | 1.9078 | 47.63 | 2 | 770.0 | 39.4 | 201.4 | 61.6 |
| 2 5 −3 | 1.9048 | 47.71 | 2 | 161.3 | 1.7 | 54.3 | 4.5 |
| 0 4 5 | 1.9030 | 47.76 | 2 | 138.0 | 1.3 | 49.1 | 3.6 |
| 2 −4 4 | 1.8713 | 48.62 | 2 | 172.0 | 1.9 | 61.9 | 5.6 |
| 3 3 −3 | 1.8627 | 48.85 | 2 | 128.9 | 1.0 | 45.0 | 2.9 |
| 1 5 3 | 1.8514 | 49.17 | 2 | 637.4 | 25.1 | 169.2 | 41.2 |
| 0 1 7 | 1.8455 | 49.34 | 2 | 187.9 | 2.2 | 43.9 | 2.8 |
| 1 6 −4 | 1.8433 | 49.40 | 2 | 632.0 | 24.4 | 168.3 | 40.4 |
| −2 6 1 | 1.8414 | 49.46 | 2 | 639.7 | 25.0 | 170.8 | 41.6 |
| 2 −6 1 | 1.8329 | 49.70 | 2 | 118.9 | 0.9 | 42.4 | 2.5 |
| −3 2 5 | 1.8270 | 49.87 | 2 | 201.7 | 2.4 | 49.4 | 3.4 |
| 3 −3 2 | 1.8243 | 49.95 | 2 | 190.4 | 2.2 | 46.3 | 3.0 |
| −2 3 6 | 1.8237 | 49.97 | 2 | 144.9 | 1.3 | 54.0 | 4.1 |
| 1 7 −2 | 1.7121 | 53.48 | 2 | 132.3 | 0.9 | 48.5 | 2.9 |
| −1 6 4 | 1.7096 | 53.56 | 2 | 337.9 | 5.8 | 99.6 | 12.4 |
| 1 −7 3 | 1.7025 | 53.80 | 2 | 341.8 | 5.9 | 100.7 | 12.6 |
| 2 6 −1 | 1.7017 | 53.83 | 2 | 337.5 | 5.7 | 99.3 | 12.2 |
| −1 7 2 | 1.6945 | 54.08 | 2 | 121.1 | 0.7 | 46.4 | 2.6 |
| 2 0 −8 | 1.6575 | 55.39 | 2 | 172.6 | 1.4 | 52.5 | 3.3 |
| 2 −2 6 | 1.6562 | 55.43 | 2 | 180.4 | 1.5 | 55.1 | 3.6 |
| 2 5 −6 | 1.6536 | 55.53 | 2 | 147.3 | 1.0 | 55.3 | 3.6 |
| 0 3 7 | 1.6474 | 55.75 | 2 | 426.7 | 8.5 | 128.6 | 19.4 |
| 1 6 3 | 1.6454 | 55.83 | 2 | 263.0 | 3.2 | 72.7 | 6.2 |
| 4 0 −2 | 1.6406 | 56.01 | 2 | 176.2 | 1.4 | 53.0 | 3.3 |
| 2 0 6 | 1.6394 | 56.05 | 2 | 196.4 | 1.8 | 52.8 | 3.2 |
| 0 5 −7 | 1.6394 | 56.05 | 2 | 426.9 | 8.4 | 128.6 | 19.2 |
| 1 7 −4 | 1.6387 | 56.08 | 2 | 260.9 | 3.1 | 72.3 | 6.1 |
| −2 7 1 | 1.6378 | 56.11 | 2 | 275.3 | 3.5 | 76.7 | 6.8 |
| 2 2 −8 | 1.6367 | 56.15 | 2 | 197.1 | 1.8 | 53.5 | 3.3 |
| 3 3 2 | 1.6335 | 56.27 | 2 | 425.3 | 8.2 | 127.4 | 18.7 |
| −3 4 5 | 1.6332 | 56.28 | 2 | 429.7 | 8.4 | 128.4 | 19.0 |
| 3 4 −5 | 1.6295 | 56.42 | 2 | 424.5 | 8.1 | 127.0 | 18.5 |
| 3 −5 2 | 1.6293 | 56.43 | 2 | 430.8 | 8.4 | 128.8 | 19.1 |
| 3 1 −7 | 1.6284 | 56.47 | 2 | 143.3 | 0.9 | 47.6 | 2.6 |
| −2 1 8 | 1.6259 | 56.56 | 2 | 362.1 | 5.9 | 109.9 | 13.8 |
| 1 7 1 | 1.6254 | 56.58 | 2 | 133.5 | 0.8 | 49.7 | 2.8 |
| 2 −3 6 | 1.6227 | 56.68 | 2 | 356.8 | 5.7 | 108.3 | 13.4 |
| −4 2 2 | 1.6222 | 56.70 | 2 | 180.6 | 1.5 | 49.7 | 2.8 |
| 4 1 −2 | 1.6090 | 57.21 | 2 | 357.1 | 5.6 | 107.3 | 13.0 |
| 2 4 4 | 1.6039 | 57.40 | 2 | 171.4 | 1.3 | 64.1 | 4.6 |
| −4 1 4 | 1.5950 | 57.76 | 2 | 165.4 | 1.2 | 58.2 | 3.8 |
| 2 1 6 | 1.5916 | 57.89 | 2 | 547.4 | 12.8 | 153.3 | 26.0 |
| 2 3 −8 | 1.5874 | 58.06 | 2 | 557.5 | 13.2 | 156.6 | 27.0 |
| 4 −2 0 | 1.5855 | 58.14 | 2 | 180.0 | 1.4 | 62.7 | 4.3 |
| −4 3 2 | 1.5749 | 58.56 | 2 | 566.5 | 13.3 | 161.3 | 28.2 |
| 0 8 0 | 1.5734 | 58.63 | 2 | 645.0 | 17.2 | 184.8 | 37.0 |
| 1 −2 8 | 1.5378 | 60.12 | 2 | 118.7 | 0.6 | 50.2 | 2.6 |
| 1 2 −9 | 1.5315 | 60.39 | 2 | 201.7 | 1.6 | 75.7 | 5.9 |
| −1 7 4 | 1.5282 | 60.54 | 2 | 187.5 | 1.4 | 57.1 | 3.4 |
| 2 2 6 | 1.5249 | 60.68 | 2 | 299.2 | 3.4 | 85.5 | 7.5 |
| 1 0 8 | 1.5226 | 60.78 | 2 | 186.6 | 1.3 | 70.5 | 5.1 |
| 1 −8 3 | 1.5223 | 60.80 | 2 | 184.5 | 1.3 | 56.1 | 3.2 |
| 2 7 −1 | 1.5222 | 60.80 | 2 | 184.2 | 1.3 | 55.9 | 3.2 |
| 2 4 −8 | 1.5195 | 60.92 | 2 | 286.3 | 3.1 | 82.3 | 6.9 |
| −4 4 2 | 1.5094 | 61.37 | 2 | 294.1 | 3.2 | 85.6 | 7.4 |
| 4 3 −2 | 1.4849 | 62.50 | 2 | 180.3 | 1.2 | 50.6 | 2.5 |
| 2 3 6 | 1.4464 | 64.36 | 2 | 271.7 | 2.5 | 77.5 | 5.7 |
| 2 5 −8 | 1.4405 | 64.65 | 2 | 257.6 | 2.2 | 73.7 | 5.1 |
| −4 5 2 | 1.4324 | 65.06 | 2 | 295.3 | 2.9 | 86.8 | 7.0 |
| −2 4 8 | 1.4187 | 65.77 | 2 | 250.6 | 2.0 | 74.0 | 5.0 |
| 2 −6 6 | 1.4127 | 66.09 | 2 | 264.4 | 2.2 | 78.3 | 5.6 |
| 4 4 −2 | 1.4056 | 66.46 | 2 | 255.6 | 2.1 | 76.6 | 5.3 |
| 2 7 −6 | 1.4028 | 66.62 | 2 | 135.7 | 0.6 | 53.8 | 2.6 |
| 4 −2 3 | 1.4020 | 66.66 | 2 | 161.9 | 0.8 | 63.7 | 3.6 |
| 4 1 −7 | 1.3973 | 66.91 | 2 | 156.9 | 0.8 | 62.6 | 3.5 |
| −4 1 7 | 1.3965 | 66.95 | 2 | 157.1 | 0.8 | 62.9 | 3.5 |
| 4 0 3 | 1.3898 | 67.32 | 2 | 131.0 | 0.5 | 54.4 | 2.6 |
| 2 6 4 | 1.3599 | 69.00 | 2 | 133.3 | 0.5 | 55.1 | 2.6 |

### Limits

As a test, six supercells were drawn from the harmonic phonons' own distribution of displacements, with zero-point motion. This is the rms force that the harmonic constants miss in them, as a share of the whole, at the first of 100, 300 and 600 K where it passes 40%. A large share need not shift an element's mean frequency much.

| T (K) | All atoms of F2 | Li | Fe | Br | Sn |
| --- | --- | --- | --- | --- | --- |
| 300 | 35% | 53% | 32% | 33% | 25% |
| 600 | 46% | 65% | 40% | 44% | 36% |

Texture, absorption, anomalous scattering and diffuse scattering are left out. Each ordering is periodic, so lines that come only from its order would be weaker, broader or absent in a disordered sample. The neutron pattern is the nuclei's alone, with no magnetic lines. In F2 46% of the rms force at 600 K isn't harmonic, so its values at that temperature and above are rough. For Li in F2 53% of the rms force isn't harmonic at 300 K, so that element's motion is rough from there. No separate long-range electric term is added to the phonons, so the splitting of longitudinal from transverse optical modes is missing at Γ and rough near it. Fluorescence from Fe would raise the background at this wavelength (copper Kα₁).

## Local structure and the atoms' vibrations of polymorph F2

The phonons here are calculated in the learned interatomic potential that was used for the structure search.

Total scattering and X-ray absorption fine structure see distances between atoms, blurred by vibration. Neighbours tend to move together, so the blur is less than their separate motions would give. For two atoms joined by the unit vector d, the mean square relative displacement is σ² = d·U₁·d + d·U₂·d − 2⟨(d·u₁)(d·u₂)⟩, where U is an atom's own mean square displacement and the last term is summed over all the phonons with their phases.

Polymorph F2's values are those of ordering F2-1 (P-1, 42 atoms) alone. It stands for 100% of the weight at 300 K, which is its own and that of any other orderings that weren't calculated and are assigned to it. It is periodic, so disorder among the sites isn't included.

### Polymorph F2

The phonons are the learned potential's, from a supercell of 252 atoms and a mesh of 12×6×6 wave vectors. Distances are those of its static structure, with no thermal expansion.

#### Near contacts

Each row is a set of contacts that symmetry makes equal, in the first shell of its two elements. Two elements are listed if their shortest distance is within 1.25 times the larger of their nearest-neighbour distances. A shell ends at the widest gap in their distances that begins within 1.35 times the shortest. σ² is in Å². The last column is the share of the two atoms' separate motion at 300 K that their moving together removes.

| Pair | Length (Å) | In the primitive cell | σ² at 20 K | σ² at 100 K | σ² at 200 K | σ² at 300 K | σ² at 450 K | σ² at 600 K | Correlation |
| --- | --- | --- | --- | --- | --- | --- | --- | --- | --- |
| Li–Br | 2.651 | 2 | 0.0115 | 0.0134 | 0.0191 | 0.0263 | 0.0377 | 0.0494 | 51% |
| Li–Br | 2.658 | 2 | 0.0109 | 0.0127 | 0.0179 | 0.0245 | 0.0350 | 0.0459 | 52% |
| Li–Br | 2.658 | 2 | 0.0109 | 0.0127 | 0.0179 | 0.0245 | 0.0350 | 0.0459 | 51% |
| Li–Br | 2.659 | 2 | 0.0119 | 0.0139 | 0.0201 | 0.0277 | 0.0399 | 0.0524 | 50% |
| Li–Br | 2.663 | 2 | 0.0109 | 0.0128 | 0.0182 | 0.0248 | 0.0355 | 0.0466 | 51% |
| Li–Br | 2.663 | 2 | 0.0119 | 0.0140 | 0.0203 | 0.0279 | 0.0402 | 0.0528 | 49% |
| Li–Br | 2.664 | 2 | 0.0110 | 0.0128 | 0.0183 | 0.0250 | 0.0358 | 0.0469 | 51% |
| Li–Br | 2.665 | 2 | 0.0114 | 0.0132 | 0.0189 | 0.0259 | 0.0371 | 0.0487 | 51% |
| Li–Br | 2.666 | 2 | 0.0122 | 0.0143 | 0.0209 | 0.0289 | 0.0416 | 0.0546 | 49% |
| Li–Br | 2.669 | 2 | 0.0116 | 0.0135 | 0.0194 | 0.0266 | 0.0382 | 0.0502 | 52% |
| Li–Br | 2.675 | 2 | 0.0116 | 0.0136 | 0.0195 | 0.0268 | 0.0385 | 0.0506 | 51% |
| Li–Br | 2.677 | 2 | 0.0118 | 0.0138 | 0.0200 | 0.0276 | 0.0397 | 0.0521 | 51% |
| Li–Br | 2.693 | 2 | 0.0117 | 0.0140 | 0.0204 | 0.0281 | 0.0404 | 0.0531 | 46% |
| Li–Br | 2.693 | 2 | 0.0116 | 0.0140 | 0.0204 | 0.0281 | 0.0404 | 0.0531 | 46% |
| Li–Br | 2.698 | 2 | 0.0119 | 0.0143 | 0.0210 | 0.0290 | 0.0418 | 0.0549 | 47% |
| Li–Br | 2.699 | 2 | 0.0132 | 0.0160 | 0.0240 | 0.0335 | 0.0485 | 0.0639 | 45% |
| Li–Br | 2.701 | 2 | 0.0133 | 0.0162 | 0.0246 | 0.0343 | 0.0498 | 0.0656 | 44% |
| Li–Br | 2.705 | 2 | 0.0132 | 0.0162 | 0.0245 | 0.0343 | 0.0497 | 0.0654 | 43% |
| Li–Br | 2.706 | 2 | 0.0133 | 0.0163 | 0.0247 | 0.0346 | 0.0502 | 0.0661 | 43% |
| Li–Br | 2.707 | 2 | 0.0120 | 0.0145 | 0.0214 | 0.0297 | 0.0428 | 0.0563 | 44% |
| Li–Br | 2.708 | 2 | 0.0121 | 0.0146 | 0.0216 | 0.0300 | 0.0433 | 0.0569 | 44% |
| Li–Br | 2.709 | 2 | 0.0123 | 0.0149 | 0.0220 | 0.0305 | 0.0441 | 0.0580 | 45% |
| Li–Br | 2.721 | 2 | 0.0125 | 0.0153 | 0.0229 | 0.0318 | 0.0460 | 0.0606 | 43% |
| Li–Br | 2.730 | 2 | 0.0128 | 0.0157 | 0.0237 | 0.0330 | 0.0478 | 0.0629 | 41% |
| Fe–Br | 2.444 | 2 | 0.0024 | 0.0027 | 0.0040 | 0.0055 | 0.0079 | 0.0103 | 84% |
| Fe–Br | 2.444 | 2 | 0.0024 | 0.0027 | 0.0039 | 0.0054 | 0.0078 | 0.0103 | 84% |
| Fe–Br | 2.448 | 2 | 0.0024 | 0.0028 | 0.0040 | 0.0056 | 0.0080 | 0.0105 | 84% |
| Fe–Br | 2.448 | 2 | 0.0024 | 0.0028 | 0.0040 | 0.0056 | 0.0080 | 0.0105 | 84% |
| Fe–Br | 2.554 | 2 | 0.0030 | 0.0038 | 0.0061 | 0.0086 | 0.0126 | 0.0166 | 73% |
| Fe–Br | 2.555 | 2 | 0.0030 | 0.0038 | 0.0061 | 0.0086 | 0.0126 | 0.0166 | 73% |
| Fe–Br | 2.559 | 2 | 0.0030 | 0.0039 | 0.0062 | 0.0089 | 0.0129 | 0.0171 | 73% |
| Fe–Br | 2.562 | 2 | 0.0030 | 0.0039 | 0.0063 | 0.0089 | 0.0130 | 0.0172 | 73% |
| Fe–Br | 2.640 | 2 | 0.0035 | 0.0050 | 0.0083 | 0.0120 | 0.0177 | 0.0234 | 63% |
| Fe–Br | 2.651 | 2 | 0.0036 | 0.0052 | 0.0088 | 0.0127 | 0.0188 | 0.0249 | 61% |
| Fe–Br | 2.651 | 2 | 0.0036 | 0.0052 | 0.0088 | 0.0127 | 0.0187 | 0.0248 | 61% |
| Fe–Br | 2.656 | 2 | 0.0036 | 0.0054 | 0.0091 | 0.0131 | 0.0194 | 0.0257 | 60% |
| Sn–Br | 2.582 | 2 | 0.0018 | 0.0020 | 0.0030 | 0.0041 | 0.0060 | 0.0079 | 85% |
| Sn–Br | 2.583 | 2 | 0.0018 | 0.0020 | 0.0030 | 0.0042 | 0.0060 | 0.0079 | 85% |
| Sn–Br | 2.598 | 2 | 0.0018 | 0.0021 | 0.0032 | 0.0044 | 0.0064 | 0.0084 | 84% |
| Sn–Br | 2.598 | 2 | 0.0018 | 0.0021 | 0.0032 | 0.0044 | 0.0064 | 0.0084 | 84% |
| Sn–Br | 2.601 | 2 | 0.0018 | 0.0021 | 0.0032 | 0.0045 | 0.0065 | 0.0085 | 85% |
| Sn–Br | 2.604 | 2 | 0.0018 | 0.0022 | 0.0032 | 0.0045 | 0.0066 | 0.0086 | 84% |

Where a shell is narrow, a measurement sees its thermal σ² and the static variance of its lengths added together. By kind, and split at any gap of over 0.2 Å, these are:

| Pair | Contacts in the primitive cell | Mean length (Å) | Static variance (Å²) | Thermal σ² at 20 K (Å²) | At 300 K | Range of lengths (Å) | Range of σ² at 300 K |
| --- | --- | --- | --- | --- | --- | --- | --- |
| Li–Br | 48 | 2.685 | 0.0005 | 0.0120 | 0.0289 | 2.651 to 2.730 | 0.0245 to 0.0346 |
| Fe–Br | 24 | 2.551 | 0.0069 | 0.0030 | 0.0090 | 2.444 to 2.656 | 0.0054 to 0.0131 |
| Sn–Br | 12 | 2.594 | 0.0001 | 0.0018 | 0.0044 | 2.582 to 2.604 | 0.0041 to 0.0045 |

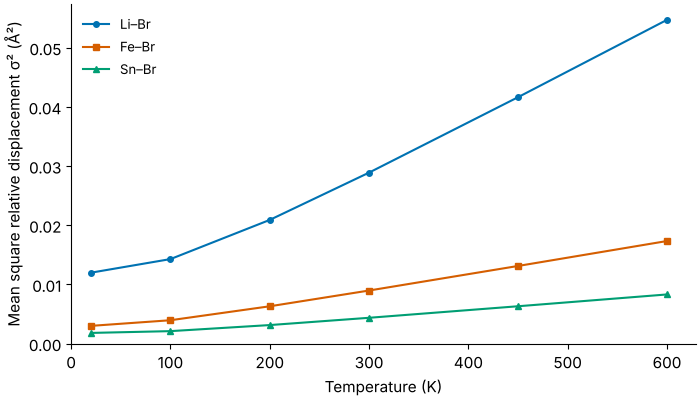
The mean σ² of each kind of near contact in F2. A stiff bond has a small value that rises slowly.

#### Pair distribution

Every pair within 13.5 Å adds a Gaussian of variance σ² at its distance. With ρᵢⱼ(r) the pairs of two elements per Å and per atom, each counted from both of its atoms, ρ the atoms per Å³ and w an element's weight, G(r) = Σ wᵢ·wⱼ·ρᵢⱼ(r)/(⟨w⟩²·r) − 4πr·ρ. Here ρ = 1/25.272. For X-rays w is taken as the atomic number, and for neutrons it is the natural element's scattering length in pymatgen's table. That length is negative for Li, whose pairs with the other elements give negative peaks. At 300 K, in 1/Å²:

| r (Å) | X-rays | neutrons |
| --- | --- | --- |
| 1.20 | −0.60 | −0.60 |
| 1.30 | −0.65 | −0.65 |
| 1.40 | −0.70 | −0.70 |
| 1.50 | −0.75 | −0.75 |
| 1.60 | −0.80 | −0.80 |
| 1.70 | −0.85 | −0.85 |
| 1.80 | −0.90 | −0.90 |
| 1.90 | −0.94 | −0.94 |
| 2.00 | −0.99 | −0.99 |
| 2.10 | −1.04 | −1.05 |
| 2.20 | −1.08 | −1.10 |
| 2.30 | −0.96 | −0.89 |
| 2.40 | −0.07 | 0.63 |
| 2.50 | 1.50 | 2.06 |
| 2.60 | 2.95 | 2.33 |
| 2.70 | 0.37 | −0.26 |
| 2.80 | −0.94 | −1.57 |
| 2.90 | −1.29 | −1.72 |
| 3.00 | −1.45 | −1.63 |
| 3.10 | −1.53 | −1.58 |
| 3.20 | −1.57 | −1.58 |
| 3.30 | −1.44 | −1.46 |
| 3.40 | −0.71 | −0.71 |
| 3.50 | 1.16 | 1.20 |
| 3.60 | 3.62 | 3.73 |
| 3.70 | 4.72 | 4.89 |
| 3.80 | 4.04 | 4.36 |
| 3.90 | 2.76 | 3.20 |
| 4.00 | 1.18 | 1.46 |
| 4.10 | −0.39 | −0.31 |
| 4.20 | −1.40 | −1.47 |
| 4.30 | −1.77 | −1.95 |
| 4.40 | −1.64 | −1.83 |
| 4.50 | −1.18 | −1.26 |
| 4.60 | −0.74 | −0.74 |
| 4.70 | −0.74 | −0.79 |
| 4.80 | −1.14 | −1.31 |
| 4.90 | −1.46 | −1.63 |
| 5.00 | −1.22 | −1.29 |
| 5.10 | −0.55 | −0.50 |
| 5.20 | −0.13 | −0.01 |
| 5.30 | −0.26 | −0.13 |
| 5.40 | −0.56 | −0.46 |
| 5.50 | −1.02 | −0.99 |
| 5.60 | −1.42 | −1.47 |
| 5.70 | −1.30 | −1.40 |
| 5.80 | −0.57 | −0.70 |
| 5.90 | 0.22 | −0.02 |
| 6.00 | 0.48 | 0.09 |
| 6.10 | 0.35 | −0.01 |
| 6.20 | 0.62 | 0.48 |
| 6.30 | 1.82 | 1.97 |
| 6.40 | 3.45 | 3.86 |
| 6.50 | 4.20 | 4.73 |
| 6.60 | 3.30 | 3.74 |
| 6.70 | 1.29 | 1.56 |
| 6.80 | −0.67 | −0.54 |
| 6.90 | −1.78 | −1.71 |
| 7.00 | −1.88 | −1.80 |
| 7.10 | −1.28 | −1.16 |
| 7.20 | −0.49 | −0.39 |
| 7.30 | 0.08 | 0.11 |
| 7.40 | 0.28 | 0.19 |
| 7.50 | 0.10 | −0.07 |
| 7.60 | −0.32 | −0.52 |
| 7.70 | −0.67 | −0.90 |
| 7.80 | −0.71 | −0.98 |
| 7.90 | −0.54 | −0.86 |
| 8.00 | −0.49 | −0.79 |

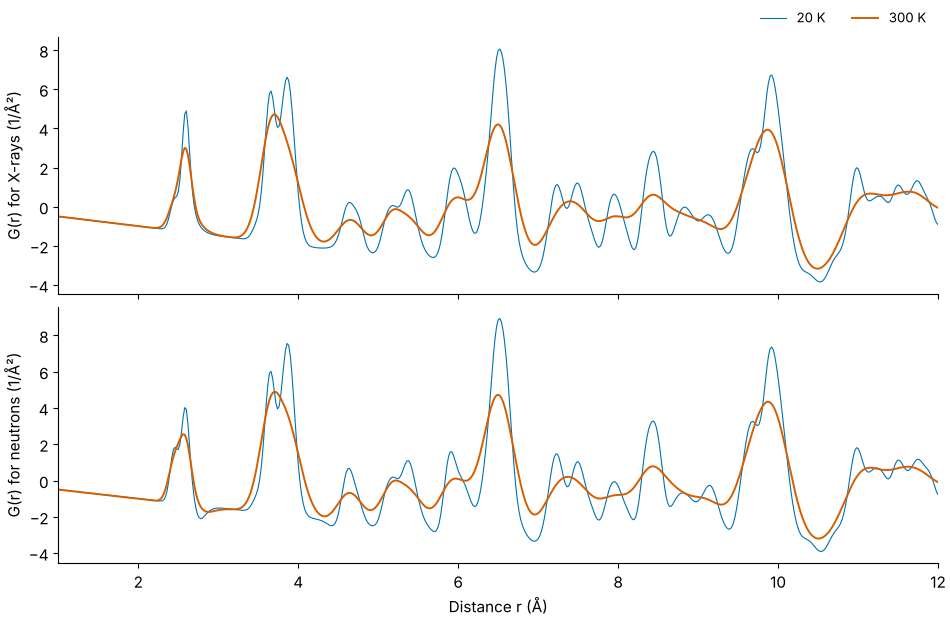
The reduced pair distribution function of F2 at 20 and 300 K, weighted for X-rays and for neutrons. The peaks' widths come from harmonic vibration alone, with no instrument's blur.

#### Kinetic energies and isotopes

An atom's kinetic energy K is half of its share of every mode's energy, and its mean force constant is its mass times its mean square angular frequency. K exceeds the classical 3kT/2 by an amount that, when hot, goes as the force constant over the mass, so among one element's sites the stiffest draws the heavy isotopes most. Modes too soft to count elsewhere are given their classical energy here. For a nominal isotope one unit heavier than the element's mean mass m, whether or not it has one, ln β = (K/kT − 3/2)/(m + 1), to first order in the mass. For the first site below at 300 K that is (43.377/25.852 − 1.5)/(6.94 + 1) = 22.40×10⁻³. Between two phases at equilibrium the difference of their 1000 ln β is the vibrational part of the fractionation, per thousand. In the heaviest elements the nucleus's size matters more.

| Element | Atoms | Nearest neighbour (Å) | K at 20 K (meV) | K at 300 K | K at 600 K | Force constant (N/m) | 1000 ln β at 300 K | At 600 K |
| --- | --- | --- | --- | --- | --- | --- | --- | --- |
| Li | 2 | 2.651 | 22.909 | 43.377 | 79.902 | 26 | 22.40 | 5.71 |
| Li | 2 | 2.675 | 21.878 | 42.994 | 79.704 | 24 | 20.54 | 5.23 |
| Li | 2 | 2.658 | 22.812 | 43.340 | 79.883 | 26 | 22.22 | 5.67 |
| Li | 2 | 2.665 | 21.976 | 43.035 | 79.725 | 24 | 20.74 | 5.28 |
| Fe | 2 | 2.444 | 15.889 | 41.333 | 78.853 | 115 | 1.74 | 0.44 |
| Fe | 2 | 2.444 | 15.877 | 41.329 | 78.851 | 115 | 1.74 | 0.44 |
| Br | 2 | 2.598 | 10.553 | 39.928 | 78.136 | 74 | 0.55 | 0.14 |
| Br | 2 | 2.562 | 10.577 | 39.867 | 78.104 | 70 | 0.52 | 0.13 |
| Br | 2 | 2.598 | 10.582 | 39.931 | 78.138 | 74 | 0.55 | 0.14 |
| Br | 2 | 2.444 | 10.033 | 39.847 | 78.096 | 69 | 0.51 | 0.13 |
| Br | 2 | 2.583 | 10.530 | 39.931 | 78.137 | 74 | 0.55 | 0.14 |
| Br | 2 | 2.582 | 10.608 | 39.951 | 78.148 | 75 | 0.56 | 0.14 |
| Br | 2 | 2.554 | 10.651 | 39.884 | 78.113 | 71 | 0.53 | 0.13 |
| Br | 2 | 2.448 | 9.919 | 39.825 | 78.084 | 67 | 0.50 | 0.13 |
| Br | 2 | 2.448 | 9.947 | 39.831 | 78.087 | 68 | 0.50 | 0.13 |
| Br | 2 | 2.555 | 10.735 | 39.901 | 78.122 | 72 | 0.54 | 0.14 |
| Br | 2 | 2.444 | 10.056 | 39.852 | 78.098 | 69 | 0.51 | 0.13 |
| Br | 2 | 2.559 | 10.572 | 39.865 | 78.103 | 69 | 0.52 | 0.13 |
| Br | 2 | 2.604 | 10.407 | 39.896 | 78.120 | 72 | 0.53 | 0.13 |
| Br | 2 | 2.601 | 10.554 | 39.924 | 78.134 | 73 | 0.55 | 0.14 |
| Sn | 2 | 2.582 | 14.201 | 40.971 | 78.669 | 211 | 0.71 | 0.18 |

### Limits

As a test, six supercells were drawn from the harmonic phonons' own distribution of displacements, with zero-point motion. This is the rms force that the harmonic constants miss in them, as a share of the whole, at the first of 100, 300 and 600 K where it passes 40%. A large share need not shift an element's mean frequency much.

| T (K) | All atoms of F2 | Li | Fe | Br | Sn |
| --- | --- | --- | --- | --- | --- |
| 300 | 35% | 53% | 32% | 33% | 25% |
| 600 | 46% | 65% | 40% | 44% | 36% |

The motion is harmonic, so the peaks are symmetric. These values have no error bar of their own. The potential has no spins, so magnetic order, its heat capacity and its coupling to the lattice are left out. In F2 46% of the rms force at 600 K isn't harmonic, so its values at that temperature and above are rough. For Li in F2 53% of the rms force isn't harmonic at 300 K, so that element's motion is rough from there. No separate long-range electric term is added to the phonons, so the splitting of longitudinal from transverse optical modes is missing at Γ and rough near it.

## Optical properties of Li4Fe2SnBr14 in polymorph F2

Values are for ordering F2-1 (P-1) alone. It stands for 100% of this polymorph's weight at 300 K, which includes any orderings that have no DFT of their own.

#### Set-up

The cell has 42 atoms, and these vectors in Å, which fix the axes x, y and z and all fractional coordinates: a₁ = (6.5228, -0.0034, -0.0003); a₂ = (-1.0835, 12.5855, 0.0192); a₃ = (-3.2603, -1.9741, 13.1925). The ground state is that of r²SCAN+rVV10 in VASP, at 600 eV on a 4×2×2 mesh, with 312 valence electrons. A Hubbard U − J of 2.2 eV on the d shell of Fe is added, as calculated in VASP for this composition, chosen within the range tried to match HSE06's moment, and the structure is kept as it was relaxed, without a U and with the relaxation's own spins. The spins are in the lowest collinear order that was found for a cell of 42 atoms, with opposed sublattices.

```
       N       E                     dE             d eps       ncg     rms          rms(c)
DAV:   1     0.387776625442E+04    0.38778E+04   -0.14574E+05 18675   0.460E+03
DAV:   2     0.350639099479E+03   -0.35271E+04   -0.33584E+04 18360   0.141E+03
DAV:   3    -0.457705007991E+03   -0.80834E+03   -0.77377E+03 18720   0.447E+02
DAV:   4    -0.619386779931E+03   -0.16168E+03   -0.15830E+03 18720   0.228E+02
DAV:   5    -0.649360339568E+03   -0.29974E+02   -0.29617E+02 18720   0.111E+02
DAV:   6    -0.655196518205E+03   -0.58362E+01   -0.57710E+01 18720   0.502E+01    0.558E+01
DAV:   7    -0.550614132783E+03    0.10458E+03   -0.28272E+02 17130   0.184E+02    0.218E+01
DAV:   8    -0.551477416136E+03   -0.86328E+00   -0.26927E+01 18720   0.538E+01    0.189E+01
DAV:   9    -0.551082150097E+03    0.39527E+00   -0.49517E+00 18555   0.152E+01    0.162E+01
DAV:  10    -0.550721258424E+03    0.36089E+00   -0.99138E+00 16350   0.492E+01    0.512E+00
DAV:  11    -0.550769227975E+03   -0.47970E-01   -0.13217E+00 18225   0.171E+01    0.318E+00
DAV:  12    -0.550755675226E+03    0.13553E-01   -0.26057E-01 17565   0.773E+00    0.234E+00
DAV:  13    -0.550728405745E+03    0.27269E-01   -0.14455E-01 18690   0.602E+00    0.117E+00
DAV:  14    -0.550737212068E+03   -0.88063E-02   -0.39588E-02 17625   0.156E+00    0.826E-01
DAV:  15    -0.550740764940E+03   -0.35529E-02   -0.20577E-02 16710   0.248E+00    0.621E-01
DAV:  16    -0.550741783463E+03   -0.10185E-02   -0.39519E-03 18720   0.652E-01    0.223E-01
DAV:  17    -0.550741774460E+03    0.90031E-05   -0.54170E-04 18105   0.327E-01    0.151E-01
DAV:  18    -0.550741723088E+03    0.51372E-04   -0.17788E-04 13530   0.226E-01    0.743E-02
DAV:  19    -0.550741784107E+03   -0.61019E-04   -0.25887E-04 12855   0.154E-01    0.539E-02
DAV:  20    -0.550741816470E+03   -0.32363E-04   -0.11300E-05  8160   0.632E-02    0.289E-02
DAV:  21    -0.550741827902E+03   -0.11432E-04   -0.95158E-06  7920   0.486E-02
   1 F= -.55074183E+03 E0= -.55074183E+03  d E =-.607345E-17  mag=     0.0000
```

Its density was then held while many empty bands were found on other meshes. ε₂ is the sum of the squared dipoles of all the vertical transitions at each energy, broadened by Gaussians of 0.1 eV, since tetrahedra need too much memory in so large a cell. This treats electrons and holes as independent, so it has no excitons, no local fields and no transitions that need a phonon. These are the optical run's main settings.

```
ENCUT = 600
NBANDS = 458
ISMEAR = 0
SIGMA = 0.1
ISPIN = 2
LDAU = True
LDAUL = -1 2 -1 -1
LDAUU = 0.0 2.2 0.0 0.0
METAGGA = R2SCAN
LUSE_VDW = True
BPARAM = 11.95
CPARAM = 0.0093
ICHARG = 11
LOPTICS = True
OMEGAMAX = 120
NEDOS = 12001
CSHIFT = 1e-06
```

#### Convergence

On the 3×2×1 mesh VASP's real part begins with the static tensor:

```
  frequency dependent      REAL DIELECTRIC FUNCTION (independent particle, no local field effects) density-density
     E(ev)        X           Y           Z
    0.000000    4.781034    4.467702    4.666693
```

On the 4×2×2 mesh VASP's real part begins with the static tensor:

```
  frequency dependent      REAL DIELECTRIC FUNCTION (independent particle, no local field effects) density-density
     E(ev)        X           Y           Z
    0.000000    4.737746    4.461557    4.633071
```

| Mesh | Distinct points | Bands | Complete to (eV) | Least direct gap (eV) | ε₁(0) along x | Along y | Along z | Mean |
| --- | --- | --- | --- | --- | --- | --- | --- | --- |
| 3×2×1 | 4 | 480 | 25.22 | 1.898 | 4.780 | 4.467 | 4.666 | 4.638 |
| 4×2×2 | 12 | 480 | 25.08 | 1.882 | 4.737 | 4.461 | 4.632 | 4.610 |

A run is complete up to its top band's lowest level, measured from the valence top. VASP rounds the number of bands up to suit its processors, so two meshes can have unlike numbers. The finer mesh is the one used from here on. As a check, the static limit was also summed directly from the dipoles at the mesh's points, as ε = 1 + (8π e²/V) Σ w r²/ΔE, where r² is the squared dipole as a mean over x, y and z, with e² = 14.400 eV Å, V = 1083.20 Å³ and w each point's weight with its spins. That gives 4.610, against 4.611 from VASP. Up to 23 eV, where both runs are complete, this sum is 4.607 on the coarser mesh and 4.579 on the finer. The table shows how this sum and the oscillator strengths build up with the transitions' energy.

| Up to (eV) | ε₁(0) so far | Electrons' worth of strength |
| --- | --- | --- |
| 2 | 1.009 | 0.03 |
| 3 | 1.630 | 3.14 |
| 4 | 2.037 | 6.91 |
| 5 | 2.178 | 9.14 |
| 6 | 2.345 | 13.26 |
| 7 | 2.576 | 21.04 |
| 8 | 2.920 | 36.25 |
| 9 | 3.234 | 54.16 |
| 10 | 3.616 | 81.27 |
| 12 | 4.134 | 129.34 |
| 14 | 4.352 | 157.63 |
| 16 | 4.452 | 174.98 |
| 18 | 4.509 | 187.97 |
| 20 | 4.546 | 198.23 |
| 22 | 4.570 | 206.74 |
| 24 | 4.586 | 212.98 |
| 26 | 4.595 | 217.58 |
| 28 | 4.600 | 220.30 |
| 30 | 4.601 | 221.29 |
| all | 4.610 | 238.36 |

A complete set of bands would give about the cell's 312 electrons, so 74 are missing, all in transitions above 25.08 eV. One electron's strength at the energy ΔE adds (4π e² ħ²/mV)/ΔE² = 1.27 eV²/ΔE² to the static permittivity. So the permittivity here is too low, by at most 74 × 1.27/25.08² = 0.15, and by less as far as those transitions lie higher.

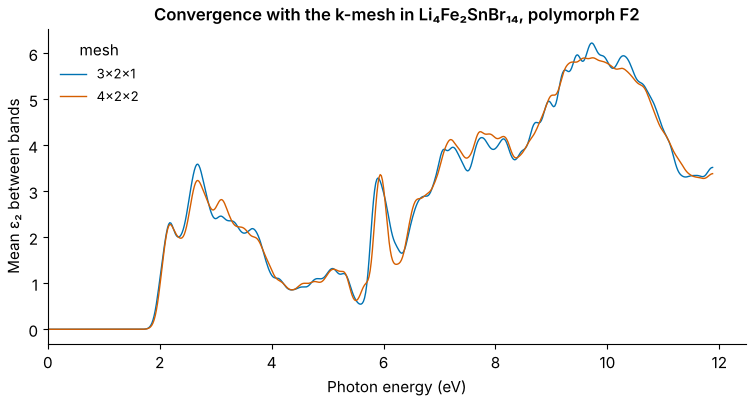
The mean ε₂ of transitions between bands on each k-mesh, as calculated, with no shift and no further smoothing.

#### The gap

The band edges were sought on the finer mesh and in a further run at the held density, at Γ and at the points where the band edges lay without a U. These are VASP's levels in eV round the gap, where the edges and the least direct gap lie. The two spins have the same levels, so either stands for both.

```
 spin component 1
 k-point     1 :       0.0000    0.0000    0.5000
  band No.  band energies     occupation
    155      -0.0539      1.00000
    156       0.0598      1.00000
    157       1.9418      0.00000
    158       1.9668      0.00000
 spin component 1
 k-point     9 :       0.5000    0.0000    0.5000
  band No.  band energies     occupation
    155      -0.0772      1.00000
    156      -0.0595      1.00000
    157       1.9320      0.00000
    158       1.9405      0.00000
```

So r²SCAN+rVV10+U has the valence top at (0, 0, 0.5) and the conduction bottom at (0.5, 0, 0.5), and its gap is 1.9320 − 0.0598 = 1.872 eV. The least direct gap is 1.882 eV, at (0, 0, 0.5).

A semilocal functional tends to make gaps too narrow, so the levels were calculated again in the hybrid HSE06, with no U. A gap needs fewer k-points than a spectrum does. It was run at 500 eV on a 2×1×1 mesh, with the points where the band edges lay without a U added at no weight where the mesh lacks them. r²SCAN+U was run first with the same settings and no rVV10, to give the starting orbitals and a gap to compare with.

```
 spin component 1
 k-point     1 :       0.0000    0.0000    0.0000
  band No.  band energies     occupation
    155      -0.0082      1.00000
    156       0.0421      1.00000
    157       1.9566      0.00000
    158       1.9822      0.00000
 spin component 1
 k-point     2 :       0.5000    0.0000    0.0000
  band No.  band energies     occupation
    155      -0.0912      1.00000
    156      -0.0805      1.00000
    157       1.9494      0.00000
    158       1.9536      0.00000
```

Its gap is 1.9494 − 0.0421 = 1.907 eV, and its least direct gap among these few points 1.915 eV. The hybrid then took these settings and cycles.

```
ENCUT = 500
NBANDS = 180
ISPIN = 2
GGA = PE
LHFCALC = True
HFSCREEN = 0.20787
PRECFOCK = Fast
```

```
       N       E                     dE             d eps       ncg     rms          rms(c)
DAV:   1    -0.197029917335E+03   -0.19703E+03   -0.52454E+00  2040   0.181E+01    0.206E+00
DAV:   2    -0.197064472901E+03   -0.34556E-01   -0.36303E-01  2760   0.549E+00    0.153E+00
DAV:   3    -0.197059237107E+03    0.52358E-02   -0.20893E-02  2340   0.192E+00    0.108E+00
DAV:   4    -0.197054957416E+03    0.42797E-02   -0.80180E-03  1950   0.585E-01    0.762E-01
DAV:   5    -0.197053735457E+03    0.12220E-02   -0.48535E-03  1860   0.580E-01    0.545E-01
DAV:   6    -0.197053933153E+03   -0.19770E-03   -0.36404E-03  1440   0.311E-01    0.408E-01
DAV:   7    -0.197054075228E+03   -0.14207E-03   -0.85789E-04  1080   0.409E-01
   1 F= -.19705408E+03 E0= -.19705408E+03  d E =-.186459E-15  mag=    -0.0000
```

These are its levels at every point that was run, in spin 1, and in spin 2 where its last digits set a gap.

```
 spin component 1
 k-point     1 :       0.0000    0.0000    0.0000
  band No.  band energies     occupation
    155      -0.4432      1.00000
    156      -0.3864      1.00000
    157       2.1891      0.00000
    158       2.2383      0.00000
 k-point     2 :       0.5000    0.0000    0.0000
  band No.  band energies     occupation
    155      -0.5366      1.00000
    156      -0.5243      1.00000
    157       2.1886      0.00000
    158       2.1932      0.00000
 spin component 2
 k-point     2 :       0.5000    0.0000    0.0000
  band No.  band energies     occupation
    155      -0.5366      1.00000
    156      -0.5243      1.00000
    157       2.1885      0.00000
    158       2.1931      0.00000
```

The valence top lies at Γ and the conduction bottom at (0.5, 0, 0), so the gap is 2.1885 − (-0.3864) = 2.575 eV. Among these points the least direct gap is 2.575 eV, at Γ. At the same settings the hybrid thus changes the gap by +0.668 eV. Those settings, with no rVV10, a lower cutoff and fewer points, take the gap from r²SCAN+rVV10+U's 1.872 to 1.907 eV, which no error bar here covers. Against the gap of the spectrum's own bands, HSE06's lies 2.5749 − 1.8722 = 0.7027 eV higher. Moving all their empty levels up by that puts their least direct gap at 1.882 + 0.703 = 2.58 eV.

For an error bar both were run again on a 1×1×1 mesh. First r²SCAN+U, then HSE06:

```
 spin component 1
 k-point     1 :       0.0000    0.0000    0.0000
  band No.  band energies     occupation
    155      -0.0147      1.00000
    156       0.0395      1.00000
    157       1.9744      0.00000
    158       1.9971      0.00000
```

```
 spin component 1
 k-point     1 :       0.0000    0.0000    0.0000
  band No.  band energies     occupation
    155      -0.4600      1.00000
    156      -0.4007      1.00000
    157       2.2485      0.00000
    158       2.2639      0.00000
```

Here the gaps are 1.9744 − 0.0395 = 1.935 eV and 2.2485 − (-0.4007) = 2.649 eV, so the hybrid's change is +0.714 eV. HSE06's gaps on the two meshes differ by |2.5749 − 2.6492| = 0.0743 eV.

Heavy atoms' orbitals make up part of the band edges, so r²SCAN+U was also run with spinors and spin–orbit coupling, self-consistently on a 2×1×1 mesh with the points where the band edges lay without a U added, and with the spins along z. Without the coupling it gave edges that are already printed above. These are the edges with it, where each level holds one electron.

```
 k-point     1 :       0.0000    0.0000    0.0000
  band No.  band energies     occupation
    309       0.0860      1.00000
    310       0.0862      1.00000
    311       0.1398      1.00000
    312       0.1400      1.00000
    313       1.9592      0.00000
    314       1.9594      0.00000
    315       1.9884      0.00000
    316       1.9887      0.00000
 k-point     2 :       0.5000    0.0000    0.0000
  band No.  band energies     occupation
    309      -0.0188      1.00000
    310      -0.0185      1.00000
    311       0.0062      1.00000
    312       0.0065      1.00000
    313       1.9546      0.00000
    314       1.9547      0.00000
    315       1.9591      0.00000
    316       1.9592      0.00000
```

The gap goes from 1.9494 − 0.0421 = 1.907 eV to 1.9546 − 0.1400 = 1.815 eV, a change of -0.093 eV. Added to HSE06's gap, that gives 2.48 eV. The spectrum below leaves the coupling out.

#### Which transitions are allowed

A transition's oscillator strength along an axis is f = ΔE |r|² / (ħ²/2m), with r the dipole between its two states, read from VASP's file WAVEDER. It is added up over degenerate levels, for one spin. ħ²/2m is 3.810 eV Å². Here and below, physical constants are CODATA's. V1 is the highest filled band and C1 the lowest empty one. Here a transition counts as allowed if f reaches 0.05 along some axis, as forbidden if it stays under 0.001, and as weak in between. These are the lowest at the points of the further run, among those from at most the 11 highest filled bands to at most the 7 lowest empty ones, with r²SCAN+rVV10+U's own energies.

At (0, 0, 0.5):

| ΔE (eV) | From | To | r² along x, y, z (Å²) | f along x | f along y | f along z | Kind |
| --- | --- | --- | --- | --- | --- | --- | --- |
| 1.882 | V1 (Br p 94%) | C1 (Fe d 94%) | 0.1166, 0.0097, 0.0001 | 0.0576 | 0.0048 | 0.0001 | allowed |
| 1.907 | V1 (Br p 94%) | C2 (Fe d 91%) | 0.0006, 0.0021, 0.0001 | 0.0003 | 0.0011 | 0.0001 | weak |
| 1.915 | V1 (Br p 94%) | C3 (Fe d 90%) | 0.0016, 0.0004, 0.0005 | 0.0008 | 0.0002 | 0.0003 | forbidden |
| 1.996 | V2 (Br p 96%) | C1 (Fe d 94%) | 0.0044, 0.0009, 0.0000 | 0.0023 | 0.0005 | 0.0000 | weak |
| 2.003 | V1 (Br p 94%) | C4 (Fe d 86% and Br p 13%) | 0.0018, 0.0005, 0.0373 | 0.0009 | 0.0003 | 0.0196 | weak |
| 2.021 | V2 (Br p 96%) | C2 (Fe d 91%) | 0.0000, 0.0687, 0.0004 | 0.0000 | 0.0365 | 0.0002 | weak |
| 2.029 | V2 (Br p 96%) | C3 (Fe d 90%) | 0.0002, 0.0046, 0.1151 | 0.0001 | 0.0025 | 0.0613 | allowed |
| 2.040 | V3 (Br p 90%) | C1 (Fe d 94%) | 0.0363, 0.0016, 0.0183 | 0.0194 | 0.0009 | 0.0098 | weak |
| 2.049 | V1 (Br p 94%) | C5 (Fe d 92%) | 0.0007, 0.0039, 0.0001 | 0.0004 | 0.0021 | 0.0001 | weak |
| 2.051 | V4 (Br p 96%) | C1 (Fe d 94%) | 0.0045, 0.0333, 0.0021 | 0.0024 | 0.0179 | 0.0011 | weak |

At Γ:

| ΔE (eV) | From | To | r² along x, y, z (Å²) | f along x | f along y | f along z | Kind |
| --- | --- | --- | --- | --- | --- | --- | --- |
| 1.898 | V1 (Br p 92%) | C1 (Fe d 93%) | 0.0843, 0.0108, 0.0003 | 0.0420 | 0.0054 | 0.0002 | weak |
| 1.937 | V1 (Br p 92%) | C2 (Fe d 90%) | 0.0008, 0.0010, 0.0164 | 0.0004 | 0.0005 | 0.0083 | weak |
| 1.947 | V2 (Br p 97%) | C1 (Fe d 93%) | 0.0585, 0.0352, 0.0001 | 0.0299 | 0.0180 | 0.0000 | weak |
| 1.948 | V1 (Br p 92%) | C3 (Fe d 91%) | 0.0009, 0.0204, 0.0033 | 0.0005 | 0.0104 | 0.0017 | weak |
| 1.986 | V2 (Br p 97%) | C2 (Fe d 90%) | 0.0001, 0.0050, 0.0236 | 0.0001 | 0.0026 | 0.0123 | weak |
| 1.997 | V2 (Br p 97%) | C3 (Fe d 91%) | 0.0005, 0.0420, 0.0026 | 0.0003 | 0.0220 | 0.0014 | weak |
| 2.006 | V3 (Br p 96%) | C1 (Fe d 93%) | 0.0043, 0.0004, 0.0033 | 0.0022 | 0.0002 | 0.0018 | weak |
| 2.029 | V1 (Br p 92%) | C4 (Fe d 86% and Br p 13%) | 0.0041, 0.0003, 0.0043 | 0.0022 | 0.0002 | 0.0023 | weak |
| 2.033 | V4 (Br p 90%) | C1 (Fe d 93%) | 0.0002, 0.0003, 0.0097 | 0.0001 | 0.0001 | 0.0052 | weak |
| 2.045 | V3 (Br p 96%) | C2 (Fe d 90%) | 0.0002, 0.0008, 0.0321 | 0.0001 | 0.0004 | 0.0172 | weak |

The lowest transition, at (0, 0, 0.5), goes from Br p 94% to Fe d 94%. It is allowed, with f = 0.058 along x.

#### The spectrum

These are rows of VASP's imaginary part, every 0.1 eV and then every 0.5, on the 4×2×2 mesh, from just under the gap, before any shift.

```
  frequency dependent IMAGINARY DIELECTRIC FUNCTION (independent particle, no local field effects) density-density
     E(ev)      X         Y         Z
    1.600000    0.000020    0.000002    0.000000
    1.700000    0.002338    0.000291    0.000091
    1.800000    0.047232    0.009268    0.007903
    1.900000    0.345153    0.119879    0.149061
    2.000000    1.361414    0.669217    0.765260
    2.100000    2.376366    1.673546    1.707106
    2.200000    2.473559    2.139528    2.167461
    2.300000    2.021143    1.846220    2.241337
    2.400000    2.040083    1.631843    2.295643
    2.500000    2.436292    2.160895    2.482034
    2.600000    3.145943    3.084872    2.857840
    2.700000    3.581084    2.872569    3.184908
    2.800000    3.512745    2.300415    3.010990
    2.900000    3.065193    2.125872    2.800431
    3.000000    3.060440    2.147336    2.732675
    3.100000    3.675287    2.165011    2.609609
    3.200000    3.219283    2.233387    2.399986
    3.300000    2.500115    2.110980    2.401949
    3.400000    2.299428    1.870811    2.524490
    3.500000    2.183964    1.870882    2.514930
    3.600000    2.160575    1.812457    2.222483
    3.700000    2.281347    1.728148    2.043320
    3.800000    2.141441    1.567210    1.841383
    3.900000    1.712092    1.429390    1.534053
    4.000000    1.349998    1.260393    1.252793
    4.100000    1.147426    1.003818    1.112952
    4.200000    1.007131    0.957331    1.045925
    4.300000    0.758008    0.992788    0.896739
    4.400000    0.627731    1.152408    0.822507
    4.500000    0.688134    1.316234    0.884698
    4.600000    0.792549    1.215622    0.989155
    4.700000    0.869156    1.068046    1.075356
    4.800000    0.924910    1.071760    1.108335
    4.900000    0.988246    1.005601    1.139748
    5.000000    1.148716    1.188471    1.257523
    5.100000    1.261012    1.381487    1.251144
    5.200000    1.235880    1.477118    1.096821
    5.300000    1.316388    1.431818    0.981980
    5.400000    0.901927    0.979676    0.786130
    5.500000    0.699249    0.671354    0.496125
    5.600000    1.283274    0.707661    0.424777
    5.700000    1.561687    0.882753    0.629266
    5.800000    1.489374    1.718198    1.926185
    5.900000    2.342622    3.241352    3.936239
    6.000000    2.500535    3.230107    3.528336
    6.100000    2.082175    1.865318    1.739310
    6.200000    1.790399    1.061252    1.421833
    6.300000    1.660237    1.111982    1.602799
    6.400000    2.057596    1.591219    2.007646
    6.500000    2.815906    2.178312    2.609519
    6.600000    3.232067    2.478828    2.792592
    6.700000    3.031761    2.645047    2.941912
    6.800000    2.784549    2.808528    3.293891
    6.900000    2.709658    3.323370    3.447825
    7.000000    3.237907    3.726397    3.529245
    7.100000    3.891895    3.757837    4.229977
    7.200000    4.348222    3.525988    4.498009
    7.300000    4.354171    3.479736    4.078035
    7.400000    4.240616    3.293776    3.958204
    7.500000    4.061643    3.244241    3.892856
    7.600000    4.402341    3.373697    3.960675
    7.700000    4.892691    3.552601    4.394511
    7.800000    4.578915    3.656151    4.633755
    7.900000    4.264046    3.923079    4.502423
    8.000000    3.965991    4.027417    4.482704
    8.100000    4.155560    4.089820    4.285970
    8.200000    4.244073    4.135503    4.062997
    8.300000    3.766444    3.967967    3.756478
    8.400000    3.559901    3.856455    3.765974
    8.500000    3.759677    3.985953    3.826632
    8.600000    3.922651    4.399862    3.893427
    8.700000    4.068655    4.779551    3.984731
    8.800000    4.492302    4.833004    4.299011
    8.900000    4.672017    5.166918    4.695522
    9.000000    4.856918    5.385733    5.019185
    9.100000    5.169947    4.958138    5.313246
    9.200000    5.734867    4.979901    5.869124
    9.300000    5.820239    5.215416    6.283387
    9.400000    5.747141    5.353007    6.272637
    9.500000    5.865316    5.586990    6.051813
    9.600000    6.049472    5.738309    5.890863
    9.700000    5.860451    5.894733    5.932545
    9.800000    5.703278    6.011701    5.958639
    9.900000    5.753952    6.080337    5.718718
   10.000000    5.693186    6.193965    5.463491
   10.100000    5.651588    6.064548    5.351706
   10.200000    5.621106    6.068193    5.330995
   10.300000    5.387251    6.139379    5.442660
   10.400000    5.220938    6.034002    5.399154
   10.500000    5.298376    5.815760    5.091809
   10.600000    5.280874    5.674142    4.970290
   10.700000    5.158579    5.449589    4.885279
   10.800000    4.938965    4.970737    4.635043
   10.900000    4.741159    4.511702    4.323203
   11.000000    4.446341    4.350049    4.097677
   11.100000    4.034024    4.323602    3.897697
   11.200000    3.653394    4.108747    3.737339
   11.300000    3.459228    3.866985    3.632636
   11.400000    3.362737    3.596177    3.417431
   11.500000    3.276925    3.476662    3.291588
   11.600000    3.226600    3.354875    3.316270
   11.700000    3.208510    3.282070    3.338069
   11.800000    3.359899    3.301659    3.339128
   12.000000    3.377457    3.225485    3.300192
   12.500000    2.558840    2.465147    2.653910
   13.000000    2.090927    2.046644    2.288099
   13.500000    1.726573    1.771287    1.835846
   14.000000    1.498359    1.611146    1.436293
   14.500000    1.343814    1.276407    1.260141
   15.000000    1.077768    1.153002    1.096283
   15.500000    1.041918    1.122876    1.013761
   16.000000    0.959027    1.049112    0.965706
   16.500000    0.891493    0.899229    0.850002
   17.000000    0.736307    0.728037    0.679693
   17.500000    0.650677    0.664007    0.652177
   18.000000    0.623956    0.685236    0.605859
   18.500000    0.533888    0.591396    0.559767
   19.000000    0.540095    0.527225    0.529376
   19.500000    0.502143    0.491545    0.533559
   20.000000    0.470745    0.487978    0.481679
   20.500000    0.428141    0.443314    0.426534
   21.000000    0.398099    0.412124    0.410532
   21.500000    0.379625    0.372482    0.384849
   22.000000    0.344081    0.346552    0.330955
   22.500000    0.294339    0.319490    0.309960
   23.000000    0.266841    0.276773    0.266144
   23.500000    0.238340    0.240226    0.244376
   24.000000    0.217982    0.214319    0.203134
```

Every transition under 30 eV was moved up by the 0.703 eV that brings the gap to HSE06's, with its dipole kept, and ε₁ was found again. That takes the mean static permittivity from 4.61 to 4.21, with principal values from 4.07 to 4.32.

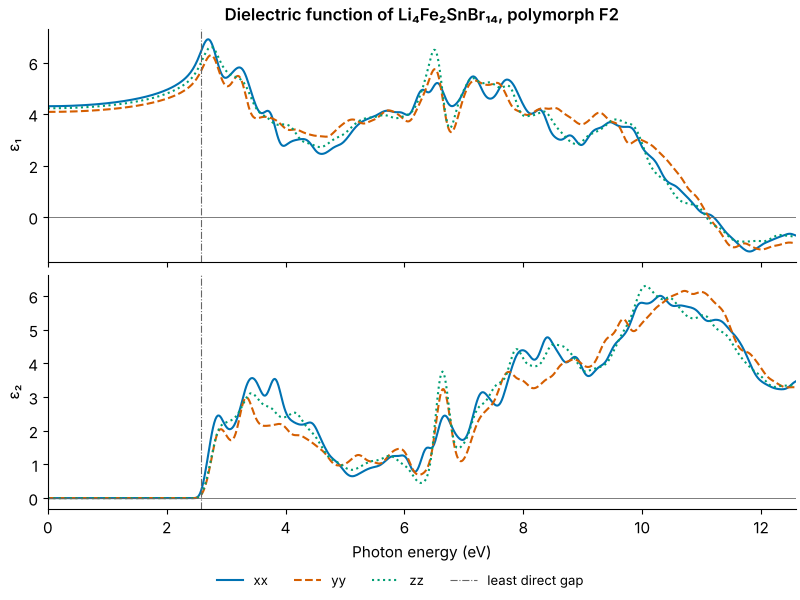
The real (top) and imaginary (bottom) diagonal parts of the dielectric tensor from independent transitions in r²SCAN+rVV10+U, moved up by 0.70 eV to HSE06's gap, smoothed by 0.05 eV.

The table gives the tensor that results, in the axes above, each value as a mean over 0.02 eV. The complex index is n + ik = √ε, the absorption coefficient is α = 4πk/λ, and the reflectance face on is |(√ε − 1)/(√ε + 1)|². In the table n, k and α are those of the mean of the tensor's diagonal, and R is the mean over its three principal polarisations.

| Energy (eV) | ε₁ xx | ε₁ yy | ε₁ zz | ε₁ xy | ε₁ xz | ε₁ yz | ε₂ xx | ε₂ yy | ε₂ zz | ε₂ xy | ε₂ xz | ε₂ yz | n | k | α (1/µm) | R (%) |
| --- | --- | --- | --- | --- | --- | --- | --- | --- | --- | --- | --- | --- | --- | --- | --- | --- |
| 0.0 | 4.31 | 4.09 | 4.23 | -0.05 | -0.01 | -0.02 | 0.00 | 0.00 | 0.00 | 0.00 | 0.00 | 0.00 | 2.052 | 0.000 | 0.00 | 11.9 |
| 0.5 | 4.34 | 4.11 | 4.25 | -0.06 | -0.01 | -0.02 | 0.00 | 0.00 | 0.00 | 0.00 | 0.00 | 0.00 | 2.058 | 0.000 | 0.00 | 12.0 |
| 1.0 | 4.42 | 4.18 | 4.33 | -0.06 | -0.01 | -0.03 | 0.00 | 0.00 | 0.00 | 0.00 | 0.00 | 0.00 | 2.077 | 0.000 | 0.00 | 12.3 |
| 1.5 | 4.60 | 4.33 | 4.49 | -0.07 | -0.02 | -0.03 | 0.00 | 0.00 | 0.00 | 0.00 | 0.00 | 0.00 | 2.115 | 0.000 | 0.00 | 12.8 |
| 1.6 | 4.65 | 4.37 | 4.54 | -0.08 | -0.02 | -0.03 | 0.00 | 0.00 | 0.00 | 0.00 | 0.00 | 0.00 | 2.126 | 0.000 | 0.00 | 13.0 |
| 1.7 | 4.71 | 4.41 | 4.59 | -0.08 | -0.02 | -0.03 | 0.00 | 0.00 | 0.00 | 0.00 | 0.00 | 0.00 | 2.138 | 0.000 | 0.00 | 13.1 |
| 1.8 | 4.78 | 4.47 | 4.65 | -0.09 | -0.02 | -0.03 | 0.00 | 0.00 | 0.00 | 0.00 | 0.00 | 0.00 | 2.152 | 0.000 | 0.00 | 13.4 |
| 1.9 | 4.85 | 4.53 | 4.72 | -0.09 | -0.02 | -0.03 | 0.00 | 0.00 | 0.00 | 0.00 | 0.00 | 0.00 | 2.168 | 0.000 | 0.00 | 13.6 |
| 2.0 | 4.94 | 4.60 | 4.80 | -0.10 | -0.02 | -0.03 | 0.00 | 0.00 | 0.00 | 0.00 | 0.00 | 0.00 | 2.187 | 0.000 | 0.00 | 13.9 |
| 2.1 | 5.05 | 4.68 | 4.89 | -0.11 | -0.02 | -0.04 | 0.00 | 0.00 | 0.00 | 0.00 | 0.00 | 0.00 | 2.208 | 0.000 | 0.00 | 14.2 |
| 2.2 | 5.19 | 4.79 | 5.01 | -0.12 | -0.03 | -0.04 | 0.00 | 0.00 | 0.00 | 0.00 | 0.00 | 0.00 | 2.235 | 0.000 | 0.00 | 14.6 |
| 2.3 | 5.36 | 4.92 | 5.15 | -0.14 | -0.03 | -0.04 | 0.00 | 0.00 | 0.00 | 0.00 | 0.00 | 0.00 | 2.268 | 0.000 | 0.00 | 15.0 |
| 2.4 | 5.60 | 5.09 | 5.34 | -0.16 | -0.04 | -0.04 | 0.00 | 0.00 | 0.00 | 0.00 | 0.00 | 0.00 | 2.312 | 0.000 | 0.00 | 15.7 |
| 2.5 | 5.98 | 5.34 | 5.63 | -0.19 | -0.05 | -0.05 | 0.00 | 0.00 | 0.00 | 0.00 | 0.00 | 0.00 | 2.377 | 0.000 | 0.00 | 16.6 |
| 2.6 | 6.59 | 5.77 | 6.12 | -0.28 | -0.08 | -0.05 | 0.33 | 0.12 | 0.15 | 0.03 | -0.02 | -0.01 | 2.482 | 0.040 | 1.04 | 18.1 |
| 2.7 | 7.04 | 6.29 | 6.61 | -0.47 | -0.08 | -0.04 | 1.30 | 0.64 | 0.74 | -0.08 | -0.07 | 0.00 | 2.584 | 0.173 | 4.73 | 19.7 |
| 2.8 | 6.52 | 6.28 | 6.61 | -0.47 | -0.05 | -0.06 | 2.35 | 1.64 | 1.66 | -0.44 | -0.09 | 0.04 | 2.570 | 0.366 | 10.38 | 20.2 |
| 2.9 | 5.59 | 5.49 | 6.02 | -0.14 | 0.01 | -0.15 | 2.51 | 2.14 | 2.18 | -0.58 | -0.12 | 0.02 | 2.433 | 0.468 | 13.75 | 19.0 |
| 3.0 | 5.36 | 5.02 | 5.67 | 0.05 | 0.07 | -0.19 | 2.06 | 1.87 | 2.25 | -0.47 | -0.05 | -0.08 | 2.353 | 0.438 | 13.30 | 17.7 |
| 3.1 | 5.61 | 5.20 | 5.48 | 0.11 | 0.03 | -0.13 | 2.03 | 1.63 | 2.31 | -0.37 | 0.02 | -0.23 | 2.368 | 0.420 | 13.20 | 17.8 |
| 3.2 | 5.85 | 5.61 | 5.43 | 0.19 | -0.08 | 0.12 | 2.40 | 2.13 | 2.49 | -0.32 | 0.02 | -0.22 | 2.422 | 0.483 | 15.67 | 18.9 |
| 3.3 | 5.73 | 5.07 | 5.26 | 0.16 | -0.09 | 0.11 | 3.12 | 3.05 | 2.84 | -0.19 | -0.12 | 0.05 | 2.397 | 0.626 | 20.94 | 19.6 |
| 3.4 | 5.02 | 4.03 | 4.76 | 0.12 | 0.02 | -0.05 | 3.60 | 2.90 | 3.17 | -0.24 | -0.15 | 0.01 | 2.261 | 0.713 | 24.57 | 18.8 |
| 3.5 | 4.30 | 3.80 | 4.21 | 0.22 | 0.10 | -0.04 | 3.53 | 2.33 | 3.03 | -0.21 | -0.12 | -0.02 | 2.141 | 0.692 | 24.53 | 17.2 |
| 3.6 | 3.95 | 3.90 | 3.98 | 0.22 | 0.11 | -0.07 | 3.07 | 2.13 | 2.80 | -0.10 | -0.05 | -0.07 | 2.086 | 0.639 | 23.31 | 16.0 |
| 3.7 | 4.23 | 3.89 | 3.88 | 0.14 | 0.11 | -0.01 | 3.04 | 2.15 | 2.73 | -0.04 | -0.03 | -0.08 | 2.096 | 0.630 | 23.61 | 16.0 |
| 3.8 | 3.77 | 3.82 | 3.61 | 0.06 | 0.14 | -0.05 | 3.67 | 2.17 | 2.62 | -0.17 | 0.03 | -0.05 | 2.051 | 0.688 | 26.48 | 16.2 |
| 3.9 | 2.79 | 3.67 | 3.59 | 0.26 | 0.06 | -0.05 | 3.25 | 2.22 | 2.39 | -0.24 | 0.11 | -0.15 | 1.950 | 0.673 | 26.59 | 15.1 |
| 4.0 | 2.77 | 3.41 | 3.61 | 0.38 | 0.01 | 0.08 | 2.50 | 2.11 | 2.39 | -0.05 | 0.07 | -0.13 | 1.907 | 0.612 | 24.82 | 13.7 |
| 4.1 | 2.96 | 3.38 | 3.52 | 0.31 | -0.02 | 0.04 | 2.29 | 1.87 | 2.53 | 0.13 | 0.07 | -0.04 | 1.905 | 0.585 | 24.33 | 13.2 |
| 4.2 | 3.01 | 3.42 | 3.14 | 0.14 | -0.06 | 0.04 | 2.19 | 1.88 | 2.54 | 0.26 | 0.05 | -0.10 | 1.880 | 0.586 | 24.94 | 13.0 |
| 4.3 | 3.05 | 3.28 | 2.91 | -0.08 | -0.10 | 0.10 | 2.17 | 1.82 | 2.24 | 0.14 | -0.03 | -0.04 | 1.842 | 0.563 | 24.55 | 12.3 |
| 4.4 | 2.95 | 3.21 | 2.87 | -0.06 | 0.00 | 0.04 | 2.27 | 1.71 | 2.02 | 0.00 | -0.11 | 0.02 | 1.820 | 0.550 | 24.53 | 11.9 |
| 4.5 | 2.56 | 3.15 | 2.76 | -0.04 | 0.09 | 0.00 | 2.15 | 1.57 | 1.85 | -0.07 | -0.03 | -0.06 | 1.761 | 0.527 | 24.06 | 11.0 |
| 4.6 | 2.43 | 3.14 | 2.71 | 0.02 | 0.03 | 0.09 | 1.72 | 1.44 | 1.55 | -0.13 | 0.05 | -0.05 | 1.723 | 0.456 | 21.25 | 9.7 |
| 4.7 | 2.51 | 3.10 | 2.82 | 0.14 | -0.03 | 0.05 | 1.36 | 1.26 | 1.26 | -0.15 | 0.02 | 0.02 | 1.719 | 0.377 | 17.94 | 8.8 |
| 4.8 | 2.71 | 3.25 | 3.02 | 0.23 | -0.03 | 0.02 | 1.15 | 1.00 | 1.12 | -0.03 | -0.04 | -0.02 | 1.758 | 0.310 | 15.10 | 8.7 |
| 4.9 | 2.79 | 3.50 | 3.12 | 0.19 | 0.03 | 0.05 | 1.02 | 0.96 | 1.04 | 0.06 | -0.05 | -0.03 | 1.793 | 0.281 | 13.96 | 9.0 |
| 5.0 | 2.95 | 3.68 | 3.25 | 0.16 | 0.04 | 0.08 | 0.76 | 1.00 | 0.90 | 0.12 | -0.01 | -0.01 | 1.831 | 0.242 | 12.27 | 9.3 |
| 5.1 | 3.27 | 3.81 | 3.47 | 0.08 | 0.04 | 0.07 | 0.63 | 1.14 | 0.83 | 0.19 | 0.01 | 0.06 | 1.889 | 0.229 | 11.82 | 10.0 |
| 5.2 | 3.56 | 3.76 | 3.69 | -0.06 | 0.01 | -0.01 | 0.68 | 1.30 | 0.87 | 0.18 | 0.04 | 0.07 | 1.932 | 0.246 | 12.99 | 10.8 |
| 5.3 | 3.73 | 3.60 | 3.81 | -0.17 | -0.04 | -0.02 | 0.79 | 1.23 | 0.98 | 0.08 | 0.01 | 0.00 | 1.945 | 0.257 | 13.81 | 11.0 |
| 5.4 | 3.84 | 3.71 | 3.87 | -0.16 | -0.03 | 0.03 | 0.88 | 1.08 | 1.08 | -0.13 | -0.05 | 0.02 | 1.967 | 0.258 | 14.09 | 11.3 |
| 5.5 | 3.91 | 3.78 | 3.88 | 0.08 | 0.03 | 0.00 | 0.93 | 1.07 | 1.11 | -0.19 | -0.06 | 0.04 | 1.982 | 0.261 | 14.55 | 11.6 |
| 5.6 | 4.06 | 3.97 | 3.96 | 0.12 | 0.06 | -0.01 | 0.98 | 1.00 | 1.14 | 0.00 | -0.03 | 0.04 | 2.015 | 0.258 | 14.62 | 12.0 |
| 5.7 | 4.16 | 4.17 | 3.97 | -0.02 | 0.08 | -0.06 | 1.14 | 1.18 | 1.25 | 0.01 | 0.03 | 0.02 | 2.045 | 0.291 | 16.83 | 12.6 |
| 5.8 | 4.09 | 4.12 | 3.86 | -0.02 | 0.02 | -0.01 | 1.27 | 1.39 | 1.25 | -0.17 | 0.07 | -0.06 | 2.031 | 0.321 | 18.88 | 12.6 |
| 5.9 | 4.08 | 3.99 | 3.84 | 0.25 | -0.03 | 0.04 | 1.23 | 1.47 | 1.10 | -0.17 | 0.04 | 0.01 | 2.017 | 0.314 | 18.79 | 12.3 |
| 6.0 | 4.02 | 3.77 | 3.94 | 0.25 | -0.02 | 0.01 | 1.31 | 1.44 | 0.98 | 0.12 | -0.01 | 0.03 | 2.002 | 0.310 | 18.88 | 12.1 |
| 6.1 | 3.94 | 3.68 | 4.01 | 0.08 | 0.02 | -0.02 | 0.93 | 0.99 | 0.80 | 0.04 | -0.02 | 0.04 | 1.982 | 0.229 | 14.15 | 11.4 |
| 6.2 | 4.58 | 4.14 | 4.34 | 0.26 | 0.04 | -0.02 | 0.70 | 0.67 | 0.51 | 0.05 | 0.03 | 0.03 | 2.091 | 0.150 | 9.42 | 12.7 |
| 6.3 | 5.06 | 4.64 | 4.95 | 0.23 | -0.01 | -0.04 | 1.27 | 0.71 | 0.42 | 0.40 | 0.07 | 0.06 | 2.217 | 0.180 | 11.51 | 14.7 |
| 6.4 | 4.73 | 5.21 | 5.79 | -0.35 | -0.06 | -0.10 | 1.56 | 0.87 | 0.62 | 0.44 | 0.08 | 0.02 | 2.301 | 0.221 | 14.35 | 16.1 |
| 6.5 | 5.17 | 5.91 | 6.76 | -0.41 | -0.19 | -0.06 | 1.46 | 1.72 | 1.87 | -0.22 | -0.04 | -0.04 | 2.463 | 0.342 | 22.51 | 18.5 |
| 6.6 | 5.20 | 5.33 | 5.78 | 0.13 | 0.02 | -0.01 | 2.31 | 3.22 | 3.87 | -0.27 | -0.25 | 0.03 | 2.420 | 0.648 | 43.34 | 20.1 |
| 6.7 | 4.53 | 3.67 | 3.61 | 0.17 | 0.20 | -0.13 | 2.52 | 3.22 | 3.57 | 0.00 | -0.01 | 0.01 | 2.115 | 0.733 | 49.79 | 17.6 |
| 6.8 | 4.25 | 3.15 | 3.40 | 0.17 | 0.04 | -0.07 | 2.08 | 1.88 | 1.81 | 0.14 | 0.09 | -0.05 | 1.960 | 0.491 | 33.84 | 12.9 |
| 6.9 | 4.46 | 3.89 | 4.43 | -0.06 | 0.01 | -0.09 | 1.79 | 1.07 | 1.41 | 0.25 | 0.01 | -0.05 | 2.092 | 0.341 | 23.83 | 13.5 |
| 7.0 | 4.89 | 4.71 | 4.93 | -0.19 | 0.02 | -0.07 | 1.67 | 1.11 | 1.60 | 0.07 | 0.06 | -0.06 | 2.225 | 0.328 | 23.30 | 15.3 |
| 7.1 | 5.44 | 5.24 | 5.42 | -0.07 | -0.08 | -0.10 | 2.04 | 1.58 | 2.01 | 0.00 | 0.04 | -0.10 | 2.350 | 0.399 | 28.72 | 17.4 |
| 7.2 | 5.49 | 5.34 | 5.38 | -0.18 | -0.04 | -0.01 | 2.80 | 2.15 | 2.61 | 0.07 | -0.07 | -0.13 | 2.383 | 0.528 | 38.56 | 18.7 |
| 7.3 | 4.95 | 5.18 | 5.17 | -0.24 | 0.04 | -0.03 | 3.22 | 2.48 | 2.78 | -0.15 | -0.05 | -0.06 | 2.338 | 0.604 | 44.70 | 18.7 |
| 7.4 | 4.59 | 5.13 | 5.26 | -0.13 | 0.05 | -0.05 | 3.03 | 2.64 | 2.93 | -0.25 | -0.01 | -0.12 | 2.318 | 0.618 | 46.37 | 18.6 |
| 7.5 | 4.61 | 5.18 | 5.19 | 0.03 | 0.08 | -0.01 | 2.80 | 2.81 | 3.29 | -0.32 | 0.04 | -0.13 | 2.323 | 0.638 | 48.49 | 18.8 |
| 7.6 | 5.01 | 5.25 | 4.99 | 0.21 | -0.04 | 0.00 | 2.71 | 3.30 | 3.43 | -0.29 | 0.07 | -0.15 | 2.352 | 0.669 | 51.51 | 19.5 |
| 7.7 | 5.39 | 4.82 | 5.12 | 0.38 | -0.03 | 0.11 | 3.23 | 3.73 | 3.53 | -0.08 | -0.06 | -0.17 | 2.378 | 0.736 | 57.42 | 20.5 |
| 7.8 | 5.28 | 4.28 | 5.07 | 0.22 | 0.07 | 0.16 | 3.85 | 3.74 | 4.19 | 0.13 | -0.04 | -0.01 | 2.360 | 0.832 | 65.77 | 21.2 |
| 7.9 | 4.86 | 4.14 | 4.29 | 0.16 | 0.11 | 0.02 | 4.34 | 3.52 | 4.52 | 0.06 | 0.03 | 0.05 | 2.290 | 0.901 | 72.13 | 21.3 |
| 8.0 | 4.35 | 4.01 | 3.89 | 0.22 | 0.07 | -0.06 | 4.41 | 3.50 | 4.10 | 0.23 | 0.11 | -0.02 | 2.214 | 0.904 | 73.31 | 20.5 |
| 8.1 | 3.97 | 3.94 | 3.93 | -0.07 | -0.01 | -0.02 | 4.25 | 3.30 | 3.95 | 0.33 | 0.17 | -0.12 | 2.174 | 0.881 | 72.33 | 19.9 |
| 8.2 | 4.08 | 4.13 | 3.97 | -0.25 | -0.13 | 0.04 | 4.04 | 3.25 | 3.90 | 0.13 | 0.12 | -0.08 | 2.187 | 0.852 | 70.81 | 19.7 |
| 8.3 | 4.26 | 4.24 | 4.10 | -0.24 | -0.17 | -0.04 | 4.41 | 3.38 | 3.98 | -0.11 | 0.05 | -0.07 | 2.230 | 0.880 | 74.04 | 20.4 |
| 8.4 | 3.66 | 4.20 | 4.10 | -0.03 | -0.23 | -0.03 | 4.89 | 3.56 | 4.37 | -0.23 | -0.12 | -0.23 | 2.217 | 0.964 | 82.03 | 21.4 |
| 8.5 | 3.14 | 4.24 | 3.67 | 0.04 | -0.02 | 0.18 | 4.55 | 3.62 | 4.60 | -0.10 | -0.22 | -0.25 | 2.158 | 0.986 | 84.93 | 21.3 |
| 8.6 | 2.99 | 4.21 | 3.39 | 0.06 | 0.05 | 0.28 | 4.29 | 3.92 | 4.53 | -0.20 | -0.15 | -0.08 | 2.128 | 0.998 | 87.00 | 21.2 |
| 8.7 | 3.06 | 3.98 | 3.12 | 0.24 | 0.15 | 0.17 | 3.97 | 4.03 | 4.50 | -0.12 | -0.11 | 0.03 | 2.093 | 0.995 | 87.77 | 20.8 |
| 8.8 | 3.23 | 3.87 | 2.91 | 0.25 | 0.17 | 0.19 | 4.12 | 4.10 | 4.30 | 0.02 | 0.03 | -0.01 | 2.084 | 1.002 | 89.34 | 20.8 |
| 8.9 | 2.92 | 3.66 | 2.79 | 0.19 | 0.08 | 0.15 | 4.24 | 4.12 | 4.05 | 0.13 | 0.09 | 0.07 | 2.038 | 1.016 | 91.62 | 20.6 |
| 9.0 | 2.74 | 3.58 | 2.95 | 0.09 | 0.05 | 0.14 | 3.79 | 3.95 | 3.74 | 0.13 | 0.10 | 0.08 | 2.000 | 0.956 | 87.22 | 19.3 |
| 9.1 | 3.14 | 3.74 | 3.20 | 0.04 | -0.01 | 0.06 | 3.57 | 3.87 | 3.78 | 0.11 | 0.12 | 0.15 | 2.048 | 0.913 | 84.20 | 19.1 |
| 9.2 | 3.42 | 3.98 | 3.28 | 0.07 | -0.09 | -0.06 | 3.76 | 3.99 | 3.85 | 0.06 | 0.07 | 0.05 | 2.100 | 0.921 | 85.88 | 19.7 |
| 9.3 | 3.45 | 4.10 | 3.40 | 0.08 | -0.09 | 0.04 | 3.93 | 4.40 | 3.90 | 0.09 | -0.02 | -0.07 | 2.136 | 0.955 | 89.98 | 20.5 |
| 9.4 | 3.65 | 3.85 | 3.59 | 0.12 | -0.04 | 0.13 | 4.05 | 4.76 | 3.97 | 0.10 | -0.08 | 0.01 | 2.161 | 0.986 | 93.93 | 21.1 |
| 9.5 | 3.70 | 3.67 | 3.80 | 0.11 | 0.08 | 0.13 | 4.48 | 4.82 | 4.29 | 0.19 | -0.06 | 0.06 | 2.189 | 1.035 | 99.62 | 22.1 |
| 9.6 | 3.53 | 3.64 | 3.80 | 0.04 | 0.09 | 0.10 | 4.68 | 5.14 | 4.67 | 0.31 | 0.08 | 0.14 | 2.203 | 1.096 | 106.64 | 23.1 |
| 9.7 | 3.50 | 3.05 | 3.67 | -0.20 | -0.06 | 0.03 | 4.85 | 5.40 | 5.00 | 0.26 | 0.11 | 0.15 | 2.182 | 1.165 | 114.51 | 24.0 |
| 9.8 | 3.53 | 2.79 | 3.64 | -0.14 | -0.10 | -0.04 | 5.15 | 4.97 | 5.29 | 0.09 | -0.01 | 0.20 | 2.172 | 1.182 | 117.41 | 24.2 |
| 9.9 | 3.25 | 3.03 | 3.44 | -0.21 | -0.05 | -0.19 | 5.72 | 4.96 | 5.86 | 0.18 | -0.09 | 0.09 | 2.195 | 1.256 | 126.00 | 25.5 |
| 10.0 | 2.66 | 3.00 | 2.87 | -0.31 | 0.08 | -0.14 | 5.81 | 5.21 | 6.27 | -0.06 | -0.06 | -0.03 | 2.153 | 1.339 | 135.71 | 26.6 |
| 10.1 | 2.43 | 2.87 | 2.16 | -0.09 | 0.02 | -0.13 | 5.76 | 5.37 | 6.30 | -0.19 | 0.08 | -0.11 | 2.099 | 1.385 | 141.76 | 27.1 |
| 10.2 | 2.25 | 2.73 | 1.78 | 0.00 | -0.09 | 0.03 | 5.86 | 5.60 | 6.07 | -0.05 | -0.02 | -0.15 | 2.063 | 1.416 | 146.41 | 27.6 |
| 10.3 | 1.84 | 2.48 | 1.54 | -0.04 | 0.01 | 0.05 | 6.06 | 5.74 | 5.90 | -0.02 | -0.09 | -0.04 | 2.021 | 1.459 | 152.36 | 28.3 |
| 10.4 | 1.40 | 2.27 | 1.44 | -0.10 | 0.09 | 0.00 | 5.88 | 5.88 | 5.93 | -0.04 | -0.03 | -0.02 | 1.980 | 1.489 | 156.95 | 28.7 |
| 10.5 | 1.27 | 1.98 | 1.00 | -0.05 | 0.03 | -0.04 | 5.68 | 6.01 | 5.95 | -0.18 | 0.06 | -0.15 | 1.932 | 1.522 | 161.95 | 29.3 |
| 10.6 | 1.15 | 1.71 | 0.71 | 0.15 | 0.03 | 0.18 | 5.73 | 6.06 | 5.72 | -0.15 | 0.00 | -0.23 | 1.890 | 1.543 | 165.81 | 29.6 |
| 10.7 | 0.90 | 1.39 | 0.55 | 0.18 | 0.02 | 0.37 | 5.70 | 6.18 | 5.47 | 0.06 | 0.12 | -0.02 | 1.845 | 1.568 | 170.01 | 30.2 |
| 10.8 | 0.68 | 1.00 | 0.51 | -0.02 | -0.12 | 0.24 | 5.67 | 6.07 | 5.35 | 0.11 | 0.02 | 0.25 | 1.799 | 1.584 | 173.34 | 30.5 |
| 10.9 | 0.40 | 0.86 | 0.47 | 0.03 | 0.00 | 0.04 | 5.61 | 6.06 | 5.32 | -0.06 | -0.03 | 0.24 | 1.770 | 1.600 | 176.71 | 30.8 |
| 11.0 | 0.14 | 0.49 | 0.30 | 0.13 | -0.10 | -0.06 | 5.40 | 6.14 | 5.44 | 0.08 | 0.02 | 0.19 | 1.729 | 1.637 | 182.51 | 31.7 |
| 11.1 | 0.13 | 0.07 | -0.09 | 0.03 | -0.05 | -0.10 | 5.22 | 6.04 | 5.40 | 0.12 | -0.15 | 0.06 | 1.672 | 1.662 | 186.93 | 32.4 |
| 11.2 | 0.02 | -0.25 | -0.34 | 0.01 | 0.10 | -0.05 | 5.30 | 5.83 | 5.10 | 0.12 | -0.07 | 0.04 | 1.616 | 1.674 | 190.07 | 33.0 |
| 11.3 | -0.25 | -0.53 | -0.40 | -0.07 | 0.05 | -0.08 | 5.29 | 5.68 | 4.97 | 0.14 | 0.01 | -0.03 | 1.571 | 1.691 | 193.70 | 33.6 |
| 11.4 | -0.59 | -0.93 | -0.62 | -0.10 | 0.08 | 0.06 | 5.16 | 5.46 | 4.89 | 0.07 | -0.03 | -0.08 | 1.500 | 1.722 | 198.92 | 34.8 |
| 11.5 | -0.78 | -1.19 | -0.86 | -0.10 | 0.06 | 0.13 | 4.94 | 4.97 | 4.65 | 0.05 | 0.07 | 0.05 | 1.414 | 1.716 | 199.98 | 35.5 |
| 11.6 | -1.02 | -1.16 | -0.95 | -0.10 | 0.00 | 0.07 | 4.74 | 4.53 | 4.33 | 0.02 | 0.02 | 0.12 | 1.343 | 1.688 | 198.46 | 35.6 |
| 11.7 | -1.24 | -0.99 | -0.95 | -0.13 | 0.04 | 0.03 | 4.46 | 4.35 | 4.10 | 0.00 | 0.04 | 0.14 | 1.298 | 1.657 | 196.50 | 35.3 |
| 11.8 | -1.37 | -1.08 | -0.95 | -0.12 | -0.02 | -0.05 | 4.05 | 4.33 | 3.91 | -0.09 | 0.05 | 0.17 | 1.248 | 1.641 | 196.23 | 35.6 |
| 11.9 | -1.27 | -1.22 | -0.92 | 0.00 | -0.02 | -0.11 | 3.66 | 4.11 | 3.74 | -0.16 | -0.01 | 0.12 | 1.198 | 1.603 | 193.31 | 35.3 |
| 12.0 | -1.08 | -1.27 | -0.94 | 0.12 | 0.04 | -0.18 | 3.46 | 3.86 | 3.63 | -0.05 | 0.01 | 0.07 | 1.165 | 1.568 | 190.69 | 34.7 |
| 12.1 | -0.97 | -1.22 | -0.93 | 0.08 | 0.05 | -0.16 | 3.36 | 3.60 | 3.42 | 0.09 | 0.06 | -0.07 | 1.134 | 1.525 | 187.00 | 34.1 |
| 12.2 | -0.87 | -1.12 | -0.79 | -0.03 | -0.02 | -0.03 | 3.27 | 3.49 | 3.29 | 0.10 | 0.11 | -0.11 | 1.129 | 1.484 | 183.47 | 32.9 |
| 12.3 | -0.78 | -1.09 | -0.67 | -0.07 | -0.09 | 0.04 | 3.23 | 3.37 | 3.32 | 0.05 | 0.07 | -0.02 | 1.133 | 1.460 | 182.02 | 32.2 |
| 12.4 | -0.69 | -1.01 | -0.73 | -0.08 | -0.10 | -0.04 | 3.22 | 3.28 | 3.34 | 0.01 | 0.01 | 0.06 | 1.134 | 1.448 | 181.98 | 31.8 |
| 12.5 | -0.62 | -0.98 | -0.73 | -0.06 | -0.09 | -0.10 | 3.35 | 3.29 | 3.33 | -0.01 | -0.04 | -0.03 | 1.149 | 1.447 | 183.35 | 31.6 |
| 13.0 | -1.33 | -1.38 | -1.12 | 0.04 | 0.03 | -0.07 | 2.92 | 2.71 | 2.85 | -0.05 | -0.01 | -0.06 | 0.955 | 1.480 | 194.98 | 36.5 |
| 13.5 | -1.29 | -1.13 | -1.14 | 0.01 | 0.04 | 0.04 | 2.35 | 2.13 | 2.50 | -0.02 | 0.00 | 0.00 | 0.844 | 1.378 | 188.62 | 36.4 |
| 14.0 | -1.05 | -0.96 | -1.10 | 0.02 | -0.04 | -0.01 | 1.73 | 1.87 | 1.82 | -0.07 | 0.01 | -0.05 | 0.724 | 1.250 | 177.34 | 36.2 |
| 14.5 | -0.88 | -0.84 | -1.00 | 0.00 | 0.00 | 0.07 | 1.56 | 1.60 | 1.52 | 0.00 | -0.02 | 0.01 | 0.669 | 1.165 | 171.22 | 35.4 |
| 15.0 | -0.75 | -0.80 | -0.78 | 0.06 | 0.02 | 0.02 | 1.44 | 1.42 | 1.35 | 0.02 | -0.03 | 0.03 | 0.643 | 1.091 | 165.84 | 33.9 |
| 15.5 | -0.69 | -0.58 | -0.61 | -0.01 | 0.00 | 0.01 | 1.16 | 1.21 | 1.19 | -0.04 | -0.01 | 0.02 | 0.599 | 0.992 | 155.83 | 32.4 |
| 16.0 | -0.45 | -0.44 | -0.51 | 0.06 | 0.00 | 0.04 | 0.95 | 1.08 | 1.05 | 0.00 | 0.00 | 0.00 | 0.575 | 0.893 | 144.88 | 29.9 |
| 16.5 | -0.38 | -0.37 | -0.40 | -0.01 | -0.02 | -0.01 | 0.94 | 0.96 | 1.00 | 0.01 | 0.01 | 0.02 | 0.572 | 0.844 | 141.13 | 28.1 |
| 17.0 | -0.35 | -0.40 | -0.39 | 0.00 | -0.02 | 0.01 | 0.93 | 0.99 | 0.95 | -0.03 | -0.02 | 0.00 | 0.570 | 0.839 | 144.63 | 28.1 |
| 17.5 | -0.31 | -0.33 | -0.36 | -0.01 | 0.00 | 0.00 | 0.74 | 0.74 | 0.74 | -0.02 | -0.01 | -0.02 | 0.490 | 0.756 | 134.11 | 29.8 |
| 18.0 | -0.23 | -0.21 | -0.20 | 0.01 | 0.02 | 0.01 | 0.68 | 0.70 | 0.67 | -0.01 | -0.01 | 0.00 | 0.501 | 0.682 | 124.44 | 26.3 |
| 18.5 | -0.14 | -0.12 | -0.12 | -0.01 | 0.01 | 0.02 | 0.68 | 0.68 | 0.65 | -0.01 | 0.00 | 0.01 | 0.526 | 0.636 | 119.17 | 23.0 |
| 19.0 | -0.12 | -0.12 | -0.08 | -0.01 | 0.01 | -0.01 | 0.59 | 0.64 | 0.58 | 0.01 | -0.01 | 0.01 | 0.502 | 0.599 | 115.36 | 23.2 |
| 19.5 | -0.01 | -0.06 | -0.01 | -0.01 | 0.00 | -0.01 | 0.54 | 0.54 | 0.54 | 0.00 | 0.01 | 0.00 | 0.509 | 0.532 | 105.13 | 20.5 |
| 20.0 | 0.00 | 0.00 | 0.04 | 0.00 | -0.01 | 0.00 | 0.53 | 0.53 | 0.55 | -0.01 | 0.00 | 0.00 | 0.525 | 0.511 | 103.61 | 18.8 |
| 20.5 | 0.07 | 0.05 | 0.03 | 0.01 | -0.01 | 0.00 | 0.46 | 0.47 | 0.49 | 0.01 | 0.00 | 0.01 | 0.513 | 0.461 | 95.70 | 18.0 |
| 21.0 | 0.07 | 0.09 | 0.07 | -0.01 | 0.00 | 0.01 | 0.44 | 0.43 | 0.44 | 0.00 | -0.01 | 0.00 | 0.511 | 0.429 | 91.29 | 17.2 |
| 21.5 | 0.09 | 0.09 | 0.10 | -0.01 | -0.01 | 0.01 | 0.41 | 0.43 | 0.42 | 0.00 | 0.00 | 0.01 | 0.514 | 0.410 | 89.45 | 16.5 |
| 22.0 | 0.15 | 0.14 | 0.14 | -0.01 | -0.01 | 0.00 | 0.39 | 0.40 | 0.37 | -0.01 | -0.01 | 0.00 | 0.528 | 0.368 | 81.96 | 14.5 |
| 22.5 | 0.16 | 0.15 | 0.13 | 0.00 | 0.01 | 0.01 | 0.35 | 0.37 | 0.34 | 0.00 | -0.01 | 0.00 | 0.515 | 0.346 | 78.83 | 14.7 |
| 23.0 | 0.19 | 0.18 | 0.18 | 0.00 | 0.00 | 0.00 | 0.30 | 0.31 | 0.29 | 0.00 | 0.01 | 0.00 | 0.520 | 0.292 | 68.06 | 13.2 |
| 23.5 | 0.22 | 0.19 | 0.21 | 0.01 | 0.00 | -0.01 | 0.28 | 0.30 | 0.29 | 0.00 | 0.00 | 0.01 | 0.533 | 0.272 | 64.86 | 12.0 |
| 24.0 | 0.24 | 0.23 | 0.25 | 0.00 | 0.00 | -0.01 | 0.26 | 0.26 | 0.25 | 0.00 | 0.00 | 0.00 | 0.542 | 0.236 | 57.39 | 10.9 |
| 24.5 | 0.27 | 0.26 | 0.26 | 0.00 | 0.00 | 0.00 | 0.23 | 0.23 | 0.22 | 0.00 | 0.00 | -0.01 | 0.554 | 0.204 | 50.65 | 9.8 |
| 25.0 | 0.30 | 0.30 | 0.31 | 0.01 | 0.00 | 0.00 | 0.20 | 0.20 | 0.20 | 0.00 | 0.00 | 0.00 | 0.577 | 0.174 | 44.13 | 8.3 |

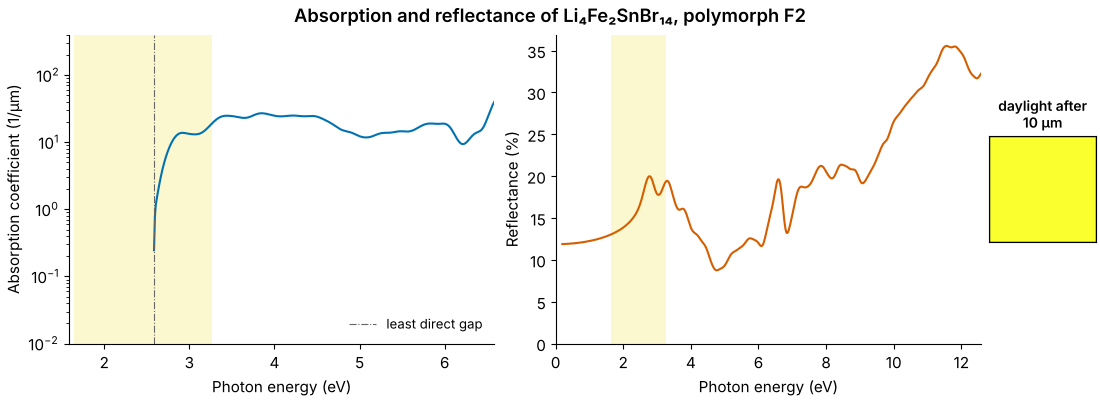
The absorption coefficient of the mean permittivity (left), and the reflectance face on as a mean over polarisations, smoothed by 0.05 eV (middle), moved up by 0.70 eV to HSE06's gap. Yellow marks the visible range. The square is the colour of daylight after 10 µm of the crystal, with no loss to reflection.

Daylight that has passed 10 µm of the crystal has the CIELAB coordinates L* 99, a* -27, b* 90, which is yellow. With no shift it has L* 7, a* 42, b* 13, which is dark red. Daylight and the eye are the CIE's standards, D65 and the observer of 1931.

These are the most prominent peaks of the mean ε₂ between bands below 13 eV, after smoothing by 0.1 eV. The shares are those of the transitions within 0.25 eV of each, by the shells on which they start and end.

| Energy (eV) | ε₂ | Largest shares |
| --- | --- | --- |
| 3.42 | 3.02 | Br p → Fe d 58% and Br p → Br p 27% |
| 5.84 | 1.26 | Br p → Fe d 53% and Br p → Br p 25% |
| 6.66 | 2.71 | Br p → Br p 38%, Br p → Sn s 15% and Br p → Fe d 9% |
| 10.38 | 5.89 | Br p → Br d 34%, Br p → Br p 24% and Br p → Br s 9% |

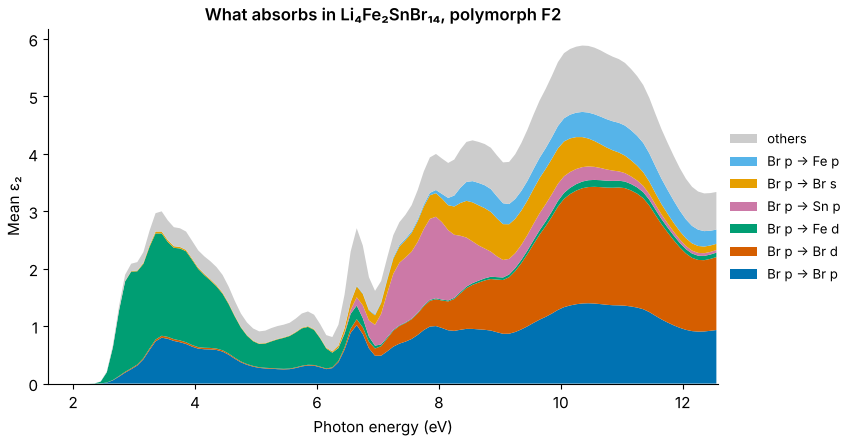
The mean ε₂, moved up by 0.70 eV to HSE06's gap, smoothed by 0.1 eV and split by the shells on which its transitions start and end. The shares are those at the coarser mesh's points, by the states' weights in the atoms' spheres.

#### Energy loss and films

A fast electron loses energy in proportion to −Im(1/ε), which peaks at a plasmon, where ε₁ passes through zero. A peak at which ε₁ stays far from zero comes from transitions between bands, and the main plasmon can lie above the range shown. Local fields, which are left out, move such peaks, and transitions above 30 eV count here only by their static part.

A free-standing film of thickness d passes the share |(1 − r²) e^(iδ) / (1 − r² e^(2iδ))|² of the light, with r = (√ε − 1)/(√ε + 1) and δ = 2π √ε d/λ. The table gives it in %, for the mean permittivity.

| Wavelength (nm) | 50 nm | 200 nm | 1000 nm |
| --- | --- | --- | --- |
| 193 | 33.4 | 3.6 | 0.0 |
| 248 | 46.7 | 7.3 | 0.0 |
| 355 | 21.5 | 0.6 | 0.0 |
| 405 | 32.3 | 5.0 | 0.0 |
| 486 | 49.7 | 100.0 | 99.7 |
| 589 | 60.3 | 56.4 | 56.4 |
| 656 | 65.0 | 65.8 | 60.6 |
| 1064 | 82.2 | 79.8 | 96.5 |
| 1550 | 90.6 | 61.7 | 68.1 |
| 2500 | 96.1 | 68.7 | 66.8 |

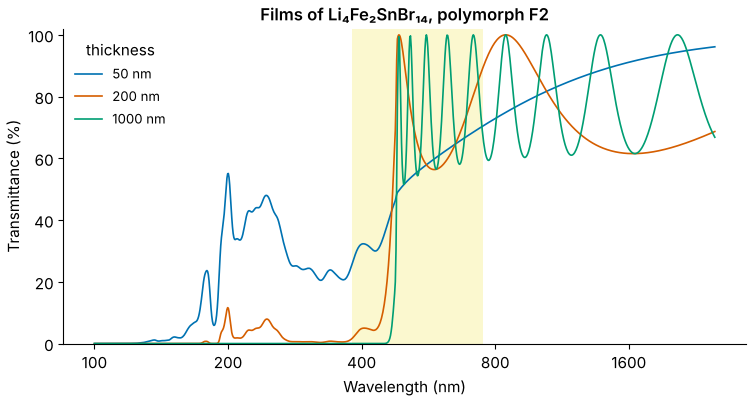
The transmittance of free-standing films of fine grains, with their interference fringes, moved up by 0.70 eV to HSE06's gap. Yellow marks the visible range.

#### Refractive index

Under the gap the principal indices are the roots of the tensor's eigenvalues, and the birefringence is the greatest less the least. The lattice's part, which lowers the index in the infrared, is left out.

| Wavelength (nm) | Least | Middle | Greatest | Mean | Birefringence |
| --- | --- | --- | --- | --- | --- |
| 589 | 2.157 | 2.215 | 2.256 | 2.209 | 0.100 |
| 656 | 2.119 | 2.172 | 2.207 | 2.166 | 0.088 |
| 1064 | 2.050 | 2.093 | 2.118 | 2.087 | 0.069 |
| 1550 | 2.032 | 2.073 | 2.097 | 2.067 | 0.064 |
| 2500 | 2.023 | 2.063 | 2.086 | 2.057 | 0.062 |
| 5000 | 2.019 | 2.059 | 2.081 | 2.053 | 0.061 |

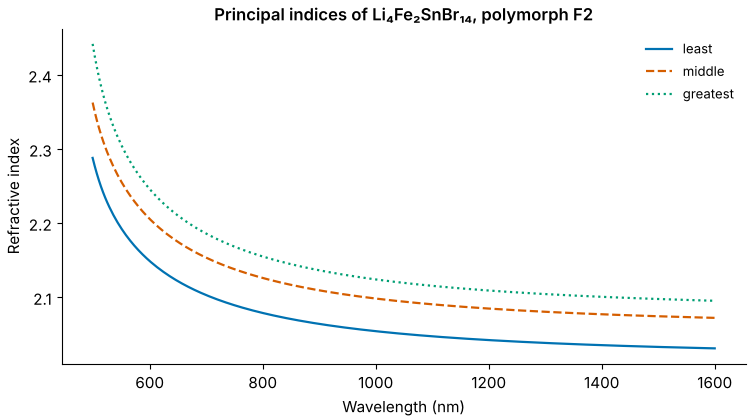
The three principal refractive indices where the crystal doesn't absorb by direct transitions, moved up by 0.70 eV to HSE06's gap. The lattice's part is left out.

Up to 1.94 eV the mean permittivity fits Sellmeier's form n² = 3.0086 + 1.2006 λ²/(λ² − 0.12348), with λ in µm, and misses by 4.4e-04 as a root mean square. From it come the group index, n − λ dn/dλ, and the dispersion of the group velocity, λ³/(2πc²) d²n/dλ². The lattice's part, which turns the dispersion negative in the infrared, is left out.

| Wavelength (nm) | Index | Group index | Dispersion (fs²/mm) |
| --- | --- | --- | --- |
| 656 | 2.166 | 2.479 | 1623 |
| 1064 | 2.087 | 2.166 | 514 |
| 1550 | 2.067 | 2.101 | 291 |
| 2500 | 2.058 | 2.070 | 163 |

#### As a solar absorber

A film of thickness d with a mirror behind it absorbs the share 1 − exp(−2αd) of each energy in the standard spectrum AM1.5G (ASTM G173, 1000 W/m²), which gives its short-circuit current J. Its dark current is taken as the emission of a perfect absorber with its gap of 2.5749 eV, without spin–orbit coupling, at 300 K: J₀ = 2πq (kT)³ (x² + 2x + 2) exp(−x)/(h³c²) = 1.53e-37 mA/cm², with q the electron's charge and x the gap over kT. So a weak edge lowers the current, and isn't allowed to raise the open-circuit voltage, V = kT ln(J/J₀ + 1)/q. The efficiency is the greatest power on the diode's curve, J × V × the fill factor, over the sunlight's. All the sunlight above the gap would give 5.3 mA/cm² and 11.2%, which is Shockley and Queisser's limit. Defects, reflection and transport are left out.

| Thickness (nm) | J (mA/cm²) | Share of the light above the gap (%) | V (V) | Fill factor | Efficiency (%) |
| --- | --- | --- | --- | --- | --- |
| 50 | 3.15 | 59 | 2.221 | 0.937 | 6.5 |
| 100 | 4.05 | 76 | 2.228 | 0.937 | 8.4 |
| 200 | 4.61 | 86 | 2.231 | 0.937 | 9.6 |
| 500 | 4.99 | 94 | 2.233 | 0.937 | 10.4 |
| 1000 | 5.14 | 96 | 2.234 | 0.937 | 10.8 |
| 2000 | 5.20 | 98 | 2.234 | 0.937 | 10.9 |
| 5000 | 5.22 | 98 | 2.234 | 0.937 | 10.9 |

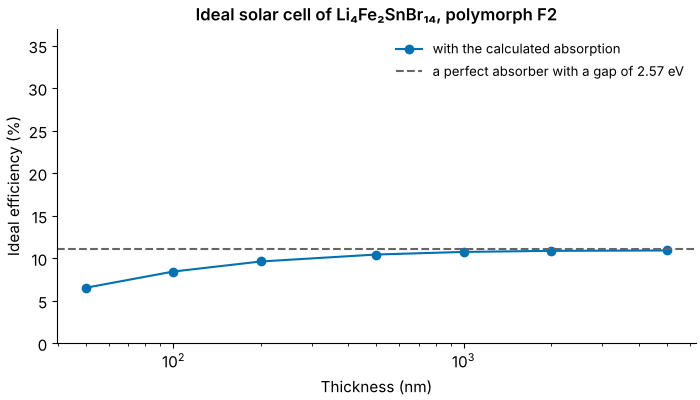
An ideal solar cell's efficiency against the film's thickness, with two passes of the light and a perfect absorber's dark current.

#### Error bars

Each value was found again from the coarser mesh's spectrum, and with the gap raised by its own error bar. Its error bar is the root of the sum of the two changes' squares. That covers the sampling of the Brillouin zone alone, and not along a₂, where both meshes have the same count. The last column has each value with r²SCAN+rVV10+U's own gap, and so shows how much it hangs on the functional. Neither covers excitons, local fields or the lattice's motion.

|  | Finer mesh | Coarser mesh | Gap raised by its error bar | ± | With no shift |
| --- | --- | --- | --- | --- | --- |
| Mean electronic permittivity after the shift | 4.209 | 4.230 | 4.173 | 0.042 | 4.610 |
| Least principal permittivity | 4.072 | 4.078 | 4.039 | 0.033 | 4.438 |
| Greatest principal permittivity | 4.322 | 4.354 | 4.284 | 0.050 | 4.755 |
| Mean index at 589 nm | 2.2093 | 2.2191 | 2.1882 | 0.0232 | – |
| Birefringence at 589 nm without local fields | 0.0997 | 0.1118 | 0.0946 | 0.0131 | – |
| Energy at which absorption first reaches 1 per µm (eV) | 2.599 | 2.594 | 2.670 | 0.071 | 1.912 |
| Absorption 0.5 eV above the least direct gap (1/µm) | 13.13 | 13.38 | 13.46 | 0.42 | 9.98 |
| Absorption 1 eV above the least direct gap (1/µm) | 23.52 | 24.42 | 24.04 | 1.04 | 18.61 |
| Ideal solar efficiency of a 500 nm film (%) | 10.45 | 10.61 | 9.17 | 1.29 | 24.09 |
| Ideal solar efficiency of a 2 µm film (%) | 10.88 | 10.91 | 9.54 | 1.34 | 25.03 |
| Solar limit of a perfect absorber with the same gap (%) | 11.15 | 11.15 | 9.75 | 1.40 | 25.59 |
| Reflectance at 589 nm (%) | 14.20 | 14.34 | 13.89 | 0.34 | 20.56 |

The error bar of HSE06's gaps is the 0.0743 eV between its two meshes, and covers the mesh alone.

#### Limits

The shift rests on HSE06. Another hybrid can give another gap, which the error bars don't cover.

Local fields differ between the axes, so they can change the birefringence by far more than its error bar here. A self-consistent response to a field includes them, and this spectrum doesn't.

Gaussians at a few k-points give the absorption just above the edge as separate bumps, and what they spill under the least direct gap is cut from ε₂ but kept in ε₁. So the onset and any thin film's efficiency are rough.

Transitions within an open shell (d–d or f–f), which are weak but can set a crystal's colour, aren't described by independent electrons. Nor are the multiplets and the pull of a hole left in such a shell, so an edge that starts on one is rough.



Further known sources of error: the limited number of empty bands.

## Molecular dynamics of Li4Fe2SnBr14, polymorph F2

Classical molecular dynamics in a learned interatomic potential, by velocity Verlet with stochastic rescaling of the velocities and of the cell, which sample the constant-temperature, constant-pressure ensemble. It asks whether the structure survives heat, where it melts, and how its atoms move. The nuclei are classical, which overstates the heat capacity and the expansion of light or stiffly bound atoms near room temperature, and understates their motion. The potential has no explicit electrons or spins. The runs last tens of picoseconds in small boxes, so surviving them shows that nothing happens quickly, and says nothing of slow decomposition.

Polymorph F2 has several orderings. Only F2-1 was run, and it stands for orderings that have 100% of the weight at 300 K. No run is long enough for the orderings to come to equilibrium, so each keeps the one that it began with unless atoms are seen to move.

### The box

Relaxed again in the learned potential, the cell has 42 atoms, with a = 6.484, b = 12.526 and c = 13.656 Å, α = 97.1°, β = 103.7° and γ = 94.9°. Its volume is 25.274 Å³ per atom, 2.0% less than in r²SCAN+rVV10. This is the smallest cell with its shortest edges, and all directions below refer to it.

| Atom | Element | x | y | z |
| --- | --- | --- | --- | --- |
| 1 | Li | 0.2959 | 0.2508 | 0.6741 |
| 2 | Li | 0.9892 | 0.7495 | 0.8931 |
| 3 | Li | 0.5582 | 0.7504 | 0.0317 |
| 4 | Li | 0.7258 | 0.2499 | 0.5357 |
| 5 | Li | 0.2742 | 0.7501 | 0.4643 |
| 6 | Li | 0.4418 | 0.2496 | 0.9683 |
| 7 | Li | 0.0108 | 0.2505 | 0.1069 |
| 8 | Li | 0.7041 | 0.7492 | 0.3259 |
| 9 | Fe | 0.4213 | 0.7493 | 0.7589 |
| 10 | Fe | 0.1588 | 0.2502 | 0.4018 |
| 11 | Fe | 0.8412 | 0.7498 | 0.5982 |
| 12 | Fe | 0.5787 | 0.2507 | 0.2411 |
| 13 | Br | 0.9334 | 0.1293 | 0.6657 |
| 14 | Br | 0.2025 | 0.8658 | 0.6304 |
| 15 | Br | 0.1966 | 0.6280 | 0.0229 |
| 16 | Br | 0.6088 | 0.6283 | 0.8672 |
| 17 | Br | 0.7975 | 0.1342 | 0.3696 |
| 18 | Br | 0.2213 | 0.3731 | 0.8391 |
| 19 | Br | 0.5150 | 0.1297 | 0.8036 |
| 20 | Br | 0.3912 | 0.3717 | 0.1328 |
| 21 | Br | 0.0613 | 0.6333 | 0.7262 |
| 22 | Br | 0.6536 | 0.8718 | 0.4906 |
| 23 | Br | 0.3586 | 0.8711 | 0.9006 |
| 24 | Br | 0.7665 | 0.8644 | 0.7591 |
| 25 | Br | 0.3464 | 0.1282 | 0.5094 |
| 26 | Br | 0.8034 | 0.3720 | 0.9771 |
| 27 | Br | 0.9031 | 0.6286 | 0.4562 |
| 28 | Br | 0.5032 | 0.3670 | 0.4024 |
| 29 | Br | 0.2335 | 0.1356 | 0.2409 |
| 30 | Br | 0.6414 | 0.1289 | 0.0994 |
| 31 | Br | 0.7787 | 0.6269 | 0.1609 |
| 32 | Br | 0.9305 | 0.8717 | 0.0569 |
| 33 | Br | 0.4968 | 0.6330 | 0.5976 |
| 34 | Br | 0.0666 | 0.8707 | 0.3343 |
| 35 | Br | 0.0695 | 0.1283 | 0.9431 |
| 36 | Br | 0.9387 | 0.3667 | 0.2738 |
| 37 | Br | 0.6672 | 0.3725 | 0.6983 |
| 38 | Br | 0.0969 | 0.3714 | 0.5438 |
| 39 | Br | 0.3328 | 0.6275 | 0.3017 |
| 40 | Br | 0.4850 | 0.8703 | 0.1964 |
| 41 | Sn | 0.8685 | 0.2510 | 0.8212 |
| 42 | Sn | 0.1315 | 0.7490 | 0.1788 |

It was repeated 3×2×1 times, which gives 252 atoms and a box 13.1 Å wide at its narrowest. The time step was 2 fs, set by the lightest atom.

### Heating until it flows

Three independent runs began at 100 K and were heated at 20 K/ps at zero pressure, with the cell free to change size and shape. The first run's table has every element. Each row is a mean over 2 ps. An element's order is the projection of its 20 strongest Bragg amplitudes on those of the crystal at rest, Re Σ F(hkl) F₀(hkl)* / Σ |F₀(hkl)|². Vibration lowers it gently, and melting takes it to 0. Its move is the mean squared shift, in Å², of its atoms' mean positions since two rows before. The order counts as lost from where its mean over the atoms stays under 0.25, which sliding layers or turning groups can bring about too. The box flows from where every element's move stays over 1.5 Å².

| T (K) | Enthalpy (meV/atom) | V (Å³/atom) | Li order | Fe order | Br order | Sn order | Mean order | Li move | Fe move | Br move | Sn move |
| --- | --- | --- | --- | --- | --- | --- | --- | --- | --- | --- | --- |
| 120 | 0.0 | 25.570 | 0.96 | 0.99 | 0.96 | 1.00 | 0.97 | 0.00 | 0.00 | 0.00 | 0.00 |
| 160 | 10.4 | 25.606 | 0.95 | 0.99 | 0.95 | 0.99 | 0.95 | 0.00 | 0.00 | 0.00 | 0.00 |
| 200 | 18.6 | 25.595 | 0.94 | 0.98 | 0.94 | 0.99 | 0.95 | 0.00 | 0.00 | 0.00 | 0.00 |
| 240 | 31.7 | 25.927 | 0.91 | 0.97 | 0.91 | 0.99 | 0.92 | 0.01 | 0.01 | 0.01 | 0.01 |
| 280 | 39.6 | 25.789 | 0.90 | 0.97 | 0.91 | 0.99 | 0.92 | 0.00 | 0.00 | 0.00 | 0.00 |
| 320 | 52.9 | 26.056 | 0.88 | 0.97 | 0.88 | 0.98 | 0.89 | 0.01 | 0.01 | 0.01 | 0.01 |
| 360 | 62.8 | 26.250 | 0.87 | 0.96 | 0.86 | 0.98 | 0.87 | 0.01 | 0.01 | 0.01 | 0.01 |
| 400 | 78.2 | 26.503 | 0.83 | 0.95 | 0.82 | 0.97 | 0.84 | 0.02 | 0.02 | 0.02 | 0.02 |
| 440 | 92.2 | 26.600 | 0.82 | 0.95 | 0.82 | 0.98 | 0.84 | 0.01 | 0.01 | 0.01 | 0.00 |
| 480 | 98.8 | 26.848 | 0.81 | 0.96 | 0.81 | 0.97 | 0.83 | 0.04 | 0.04 | 0.04 | 0.04 |
| 520 | 106.6 | 26.876 | 0.79 | 0.94 | 0.80 | 0.97 | 0.82 | 0.01 | 0.02 | 0.01 | 0.01 |
| 560 | 123.6 | 26.730 | 0.76 | 0.92 | 0.74 | 0.95 | 0.77 | 0.06 | 0.06 | 0.05 | 0.05 |
| 600 | 128.8 | 26.753 | 0.75 | 0.93 | 0.74 | 0.96 | 0.77 | 0.02 | 0.02 | 0.02 | 0.01 |
| 640 | 141.7 | 26.936 | 0.65 | 0.83 | 0.62 | 0.90 | 0.66 | 0.26 | 0.23 | 0.23 | 0.23 |
| 680 | 149.6 | 27.235 | 0.50 | 0.70 | 0.45 | 0.81 | 0.50 | 0.53 | 0.50 | 0.50 | 0.50 |
| 720 | 171.7 | 27.888 | 0.57 | 0.75 | 0.53 | 0.85 | 0.58 | 0.25 | 0.21 | 0.19 | 0.19 |
| 760 | 179.1 | 28.125 | 0.52 | 0.66 | 0.57 | 0.74 | 0.58 | 0.37 | 0.29 | 0.29 | 0.29 |
| 800 | 199.4 | 27.982 | 0.46 | 0.62 | 0.54 | 0.72 | 0.54 | 0.99 | 0.21 | 0.18 | 0.18 |
| 840 | 206.6 | 28.098 | 0.45 | 0.56 | 0.51 | 0.71 | 0.51 | 0.10 | 0.12 | 0.05 | 0.03 |
| 880 | 229.0 | 28.484 | 0.43 | 0.58 | 0.49 | 0.73 | 0.50 | 1.32 | 0.15 | 0.06 | 0.03 |
| 920 | 251.9 | 29.832 | 0.23 | 0.35 | 0.23 | 0.67 | 0.26 | 4.21 | 0.91 | 0.44 | 0.26 |
| 960 | 277.7 | 32.192 | 0.05 | 0.12 | 0.04 | 0.43 | 0.07 | 10.43 | 2.74 | 2.19 | 1.57 |
| 1000 | 305.1 | 34.396 | 0.04 | 0.09 | 0.05 | 0.30 | 0.06 | 19.88 | 3.13 | 3.59 | 2.20 |
| 1040 | 317.3 | 35.748 | 0.01 | 0.06 | 0.04 | 0.24 | 0.05 | 32.74 | 3.19 | 6.50 | 2.03 |
| 1080 | 343.1 | 37.479 | -0.01 | 0.08 | 0.00 | 0.08 | 0.01 | 25.88 | 3.21 | 8.81 | 3.40 |
| 1120 | 351.5 | 38.256 | 0.01 | 0.07 | 0.01 | 0.00 | 0.01 | 25.88 | 4.65 | 10.54 | 5.33 |
| 1160 | 350.1 | 39.617 | 0.00 | 0.02 | 0.00 | -0.03 | 0.00 | 36.65 | 5.02 | 11.14 | 5.61 |
| 1200 | 388.5 | 40.957 | 0.00 | -0.03 | 0.00 | -0.06 | -0.01 | 31.06 | 8.64 | 13.58 | 8.74 |

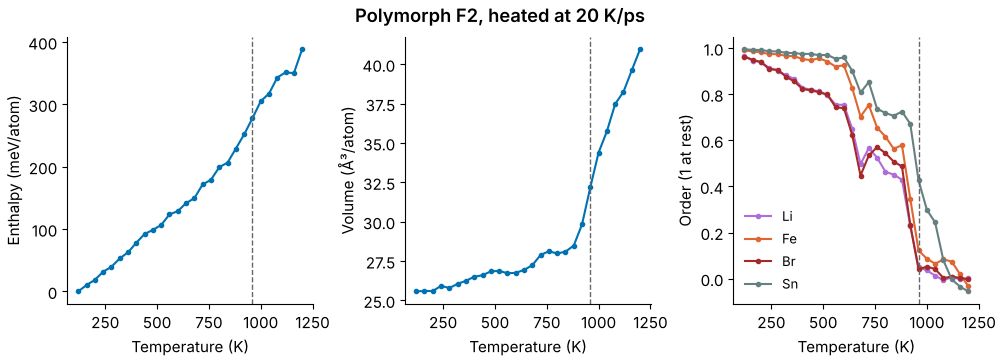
The enthalpy (from the first point), volume and each element's order as polymorph F2 is heated at 20 K/ps in the learned potential. The dashed line, at 960 K, is where the order's mean over the atoms falls under 0.25 for good.

Heated at 20 K/ps, the crystal lost its order at about 960 K and flowed from there. A perfect crystal with no surface superheats at this rate, so it would melt below where it flowed.

Another run, with the order's mean over the atoms, and the least move among the elements:

| T (K) | Enthalpy (meV/atom) | V (Å³/atom) | Mean order | Move |
| --- | --- | --- | --- | --- |
| 120 | 0.0 | 25.586 | 0.96 | 0.00 |
| 160 | 11.2 | 25.665 | 0.95 | 0.00 |
| 200 | 19.9 | 25.715 | 0.94 | 0.00 |
| 240 | 30.3 | 25.889 | 0.93 | 0.00 |
| 280 | 41.7 | 25.820 | 0.92 | 0.01 |
| 320 | 53.1 | 25.779 | 0.91 | 0.00 |
| 360 | 64.0 | 25.945 | 0.89 | 0.01 |
| 400 | 73.3 | 26.298 | 0.87 | 0.01 |
| 440 | 84.9 | 26.480 | 0.85 | 0.00 |
| 480 | 100.8 | 26.975 | 0.82 | 0.02 |
| 520 | 103.8 | 26.903 | 0.82 | 0.01 |
| 560 | 119.5 | 26.604 | 0.80 | 0.00 |
| 600 | 131.3 | 26.973 | 0.79 | 0.02 |
| 640 | 144.1 | 27.523 | 0.75 | 0.02 |
| 680 | 163.2 | 27.735 | 0.73 | 0.02 |
| 720 | 173.5 | 27.866 | 0.69 | 0.05 |
| 760 | 180.7 | 28.181 | 0.69 | 0.05 |
| 800 | 201.6 | 28.157 | 0.65 | 0.02 |
| 840 | 212.1 | 28.060 | 0.48 | 0.39 |
| 880 | 234.3 | 29.061 | 0.27 | 0.96 |
| 920 | 266.2 | 29.423 | 0.13 | 1.61 |
| 960 | 269.4 | 30.628 | 0.04 | 1.38 |
| 1000 | 297.5 | 32.604 | -0.01 | 2.77 |
| 1040 | 324.1 | 34.390 | 0.00 | 4.21 |
| 1080 | 329.9 | 35.990 | 0.01 | 3.93 |
| 1120 | 341.1 | 37.140 | 0.01 | 5.94 |
| 1160 | 364.0 | 38.406 | 0.00 | 4.52 |

Another run, with the order's mean over the atoms, and the least move among the elements:

| T (K) | Enthalpy (meV/atom) | V (Å³/atom) | Mean order | Move |
| --- | --- | --- | --- | --- |
| 120 | 0.0 | 25.498 | 0.96 | 0.00 |
| 160 | 9.3 | 25.644 | 0.94 | 0.00 |
| 200 | 20.9 | 25.795 | 0.93 | 0.00 |
| 240 | 31.9 | 26.127 | 0.90 | 0.02 |
| 280 | 41.7 | 25.918 | 0.89 | 0.00 |
| 320 | 52.2 | 26.260 | 0.87 | 0.02 |
| 360 | 64.6 | 26.417 | 0.87 | 0.01 |
| 400 | 74.4 | 26.458 | 0.87 | 0.01 |
| 440 | 84.6 | 26.382 | 0.85 | 0.02 |
| 480 | 97.7 | 26.706 | 0.80 | 0.03 |
| 520 | 108.5 | 26.734 | 0.82 | 0.02 |
| 560 | 120.2 | 26.859 | 0.79 | 0.05 |
| 600 | 135.2 | 27.003 | 0.77 | 0.04 |
| 640 | 146.2 | 27.291 | 0.76 | 0.03 |
| 680 | 161.6 | 27.578 | 0.73 | 0.02 |
| 720 | 163.4 | 27.541 | 0.74 | 0.04 |
| 760 | 178.4 | 27.992 | 0.71 | 0.06 |
| 800 | 201.5 | 28.044 | 0.58 | 0.21 |
| 840 | 220.0 | 28.531 | 0.29 | 1.27 |
| 880 | 237.2 | 29.754 | 0.17 | 1.30 |
| 920 | 266.3 | 31.396 | 0.06 | 0.51 |
| 960 | 286.3 | 32.768 | 0.10 | 0.83 |
| 1000 | 315.9 | 34.129 | 0.06 | 1.99 |
| 1040 | 326.9 | 35.540 | 0.03 | 2.74 |
| 1080 | 344.4 | 37.502 | 0.00 | 3.63 |
| 1120 | 343.3 | 38.310 | -0.01 | 5.86 |
| 1160 | 371.5 | 41.008 | -0.01 | 5.31 |
| 1200 | 381.5 | 42.405 | 0.00 | 7.31 |
| 1240 | 383.0 | 42.815 | 0.00 | 14.68 |

Read in the same way, the runs give:

| Run | Order lost (K) | Flows (K) |
| --- | --- | --- |
| 1 | 960 | 960 |
| 2 | 920 | 1000 |
| 3 | 880 | 1000 |

Over 3 independent heating runs the order was lost at 920 ± 23 K. That error is the runs' scatter, and leaves out the potential's own. It is the standard error of the mean, or half the step between rows if that is larger.

### The crystal beside its own melt

A second copy of the box was melted, and cooled to 720 K. That melt and the crystal were each followed there for 8 ps at zero pressure. The enthalpy is from the crystal at rest. Errors are from five blocks, and are doubled, since blocks so short are correlated.

|  | Enthalpy (meV/atom) | V (Å³/atom) |
| --- | --- | --- |
| Crystal | 205.1 ± 6.0 | 28.131 ± 0.112 |
| Melt | 273.1 ± 4.5 | 40.949 ± 0.582 |

So the heat of melting at that temperature is 273.1 − 205.1 = 68 ± 8 meV per atom, and the volume changes by 40.949/28.131 − 1 = 46%. A melt that is thick at that temperature may not have had time to settle, which those errors leave out.

A surface takes away the barrier to melting, so such a melt was stacked on a slab of the crystal 50.8 Å thick, cut across the b axis where that leaves the least dipole. That gave 756 atoms, 89.6 Å long, with two interfaces of 277 Å². Copies settled for 4 ps at each temperature and then ran for 40 ps at zero pressure. Melting takes up heat and freezing gives it out, so the enthalpy shows which side grows. The table has it in meV per atom, from the mean of each run's first three values.

| Time (ps) | 580 K | 660 K | 730 K | 800 K | 870 K | 950 K |
| --- | --- | --- | --- | --- | --- | --- |
| 1 | 0.6 | 5.0 | 3.0 | -2.4 | -1.7 | -4.1 |
| 3 | 0.6 | -1.2 | -3.0 | 0.7 | -0.1 | -2.6 |
| 5 | -1.3 | -3.8 | 0.0 | 1.8 | 1.7 | 6.7 |
| 7 | -2.0 | 1.8 | 0.2 | 2.7 | 4.4 | 13.4 |
| 9 | 0.3 | 5.7 | -2.1 | 12.5 | 5.0 | 23.7 |
| 11 | 3.2 | 1.0 | -0.4 | 11.1 | 6.1 | 19.9 |
| 13 | 2.5 | 7.9 | -2.0 | 12.7 | 7.3 | 21.1 |
| 15 | -4.1 | 4.5 | 2.3 | 11.3 | 9.2 | 25.8 |
| 17 | -1.5 | 3.2 | 3.1 | 13.3 | 11.4 | 24.3 |
| 19 | -2.7 | 4.0 | 6.2 | 16.4 | 16.7 | 24.9 |
| 21 | 0.3 | 2.0 | 11.5 | 18.2 | 14.5 | 26.0 |
| 23 | -0.1 | -1.6 | 6.8 | 17.3 | 12.4 | 27.0 |
| 25 | -0.7 | 3.9 | 6.5 | 17.0 | 17.7 | 26.7 |
| 27 | -4.1 | 5.9 | 6.6 | 20.5 | 21.8 | 31.1 |
| 29 | -0.7 | 7.4 | 6.5 | 23.3 | 17.1 | 28.3 |
| 31 | 1.7 | 9.8 | 5.0 | 19.4 | 19.9 | 21.8 |
| 33 | 0.4 | 2.6 | 9.8 | 17.6 | 11.0 | 29.2 |
| 35 | -2.9 | 4.4 | 6.3 | 20.3 | 17.0 | 28.3 |
| 37 | -3.6 | 1.9 | 4.7 | 28.2 | 14.0 | 28.4 |
| 39 | -3.5 | 7.5 | 9.2 | 31.7 | 17.6 | 23.4 |

The mean of the last three values, over the heat of melting of 68 meV per atom, is the run's rise, which is about the share of the box that melted between those times. It misses what melted sooner, so it can be small in a hot run whose slab has gone. Its error is from the scatter between successive values, taken 1.6 times since they are correlated. The table also gives the share of each element's atoms in the slab that ended within 1.5 Å of where they began, and the share of the melt's atoms within 0.7 Å of the crystal's lattice, carried on beyond its faces, at the start and at the end. A run melts if its rise is over 6% and over twice its error. If instead no element kept 30% of its places, its slab counts as gone, by melting while it settled, provided that a colder run melted. Otherwise it has only left its places, as sliding would do too. It grows if half the melt ends on the lattice, or if the enthalpy fell by 6% and the share on the lattice rose by 10 points, since a cold melt also gives out heat by relaxing.

| T (K) | Rise (%) | Li kept (%) | Fe kept (%) | Br kept (%) | Sn kept (%) | Melt on the lattice (%) | Verdict |
| --- | --- | --- | --- | --- | --- | --- | --- |
| 580 | -5 ± 3 | 55 | 54 | 57 | 58 | 3 to 2 | steady |
| 660 | 7 ± 6 | 71 | 73 | 74 | 79 | 3 to 5 | steady |
| 730 | 10 ± 4 | 14 | 15 | 13 | 12 | 2 to 2 | melts |
| 800 | 39 ± 4 | 2 | 2 | 6 | 8 | 5 to 3 | melts |
| 870 | 24 ± 5 | 1 | 0 | 1 | 0 | 1 to 2 | melts |
| 950 | 39 ± 6 | 0 | 0 | 1 | 0 | 2 to 2 | melts |

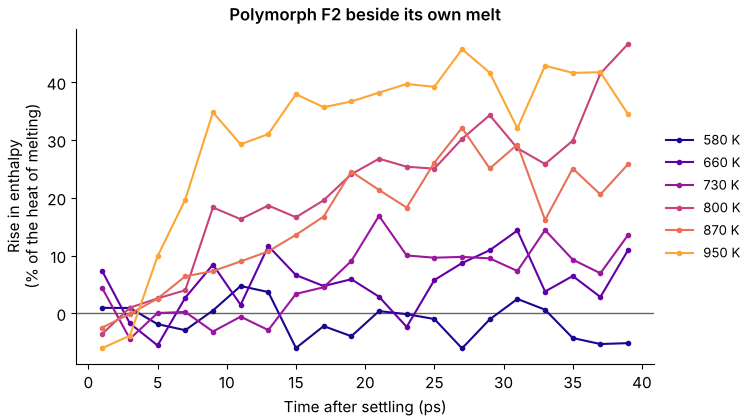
The enthalpy of a box of polymorph F2 and its melt against time, at 6 temperatures, from each run's start and as a share of the heat of melting. A rising line is melting, and a falling one is growth or a relaxing melt. A level line is a slab that neither melts nor grows, or one that has already gone.

Beside its own melt it melted from 730 K, and at 660 K did not clearly melt in 40 ps. It was never seen to grow, so the melting point may be well below 730 K, and below runs in which the slab stood. A complex crystal grows far more slowly than it melts, and a slab this thin can melt a little below the bulk. This is melting to a liquid of the same composition, and a real sample may first split into other compounds, which takes longer than any of these runs.

### Runs at fixed temperatures

Independent runs began from the crystal at rest. Each settled for 10 ps and was measured for 20 ps at zero pressure, and then ran for 20 ps in its mean cell with a weak thermostat, so that the vibrations are undisturbed. The temperatures were chosen from the runs above. The enthalpy is measured from the crystal at rest, and errors are from five blocks.

| T set (K) | T found (K) | Enthalpy (meV/atom) | V (Å³/atom) | a (Å) | b (Å) | c (Å) | α (°) | β (°) | γ (°) |
| --- | --- | --- | --- | --- | --- | --- | --- | --- | --- |
| 300 | 303 | 79.9 ± 0.4 | 26.099 ± 0.036 | 6.532 ± 0.004 | 12.676 ± 0.022 | 13.825 ± 0.012 | 96.62 ± 0.15 | 103.65 ± 0.08 | 95.36 ± 0.22 |
| 375 | 376 | 100.4 ± 1.1 | 26.433 ± 0.071 | 6.553 ± 0.004 | 12.788 ± 0.040 | 13.871 ± 0.010 | 97.82 ± 0.25 | 103.61 ± 0.14 | 95.11 ± 0.23 |
| 450 | 453 | 121.7 ± 1.8 | 26.606 ± 0.052 | 6.584 ± 0.008 | 12.772 ± 0.018 | 13.895 ± 0.004 | 97.92 ± 0.16 | 103.43 ± 0.20 | 94.73 ± 0.34 |
| 525 | 517 | 140.4 ± 2.0 | 26.921 ± 0.074 | 6.615 ± 0.016 | 12.816 ± 0.030 | 13.934 ± 0.039 | 97.77 ± 0.19 | 103.42 ± 0.14 | 94.58 ± 0.37 |
| 600 | 599 | 164.4 ± 1.8 | 27.222 ± 0.096 | 6.646 ± 0.009 | 12.844 ± 0.021 | 13.963 ± 0.050 | 95.02 ± 0.34 | 104.12 ± 0.26 | 95.20 ± 0.56 |

A run that is still changing shows a drift. These are successive tenths of each measured stretch, as the enthalpy in meV per atom and V in Å³ per atom.

| Tenth | 300 K | 375 K | 450 K | 525 K | 600 K |
| --- | --- | --- | --- | --- | --- |
| 1 | 79.4, 25.937 | 101.8, 26.507 | 127.9, 26.504 | 136.5, 26.875 | 171.3, 27.638 |
| 2 | 82.4, 26.263 | 101.3, 26.482 | 125.8, 26.886 | 133.7, 26.879 | 170.4, 27.535 |
| 3 | 82.0, 26.126 | 100.4, 26.470 | 126.9, 26.524 | 136.4, 26.958 | 165.3, 27.109 |
| 4 | 78.8, 26.260 | 104.9, 26.702 | 121.8, 26.660 | 139.7, 26.926 | 162.2, 27.028 |
| 5 | 79.1, 26.116 | 105.1, 26.755 | 117.4, 26.211 | 138.7, 26.580 | 159.1, 27.057 |
| 6 | 78.4, 26.029 | 98.1, 26.300 | 122.0, 26.676 | 138.8, 26.759 | 161.1, 27.245 |
| 7 | 79.6, 26.175 | 92.4, 26.198 | 116.2, 26.403 | 144.2, 26.944 | 160.6, 27.232 |
| 8 | 80.1, 26.118 | 100.1, 26.172 | 117.5, 26.714 | 147.8, 27.049 | 167.6, 27.233 |
| 9 | 81.0, 26.026 | 99.1, 26.322 | 120.6, 26.684 | 152.1, 27.275 | 158.3, 27.067 |
| 10 | 78.3, 25.935 | 100.3, 26.423 | 121.1, 26.799 | 136.3, 26.962 | 168.2, 27.078 |

Straight lines were put through the runs at 300, 375, 450, 525 and 600 K. They take the two coldest runs, and further ones for as long as the framework stands, no element diffuses and the relaxed frame stays within 3 meV per atom of the coldest's (below). A line's slope is Σ (T − T̄) y / Σ (T − T̄)², where T is the temperature found and Σ (T − T̄)² = 53783 K². With y = ln V, the volume's expansion is 7.516/53783 = 140 ± 12 × 10⁻⁶/K. The same for a, b and c gives 60 ± 5, 39 ± 11 and 33 ± 11 × 10⁻⁶/K. With y the enthalpy in meV, the heat capacity is 15337/53783 = 0.2852 meV/K per atom, or 3.31 ± 0.07 k. The errors are from the blocks' errors, or from the points' scatter about the line where that is larger. These are means over that range with classical nuclei, and a classical harmonic crystal has exactly 3 k. Here a part of the box shifted at 375 and 600 K, so the slopes need not be those of the undisturbed crystal at 300 K.

### Whether it survives

The last frame of each run was relaxed at 0 K, cell and all. A crystal that only vibrated returns to its starting energy, one that gathered defects ends above it, and an end below it is a lower structure or distortion that this box can hold. The framework counts as standing if the order's mean over the atoms is over 0.2 and some element's is over 0.3.

| T (K) | Li order | Fe order | Br order | Sn order | Mean order | Relaxed energy (meV/atom) | Relaxed V (Å³/atom) | Atoms off their sites |
| --- | --- | --- | --- | --- | --- | --- | --- | --- |
| 300 | 0.90 | 0.97 | 0.90 | 0.99 | 0.91 | 0.0 | 25.272 | 0 |
| 375 | 0.67 | 0.66 | 0.71 | 0.73 | 0.70 | 0.1 | 25.281 | 12 Li, 6 Fe, 42 Br, 3 Sn |
| 450 | 0.82 | 0.96 | 0.85 | 0.98 | 0.86 | 0.0 | 25.276 | 0 |
| 525 | 0.78 | 0.94 | 0.79 | 0.96 | 0.81 | 0.0 | 25.276 | 0 |
| 600 | 0.59 | 0.65 | 0.64 | 0.74 | 0.63 | 0.1 | 25.277 | 12 Li, 6 Fe, 42 Br, 3 Sn |

The framework stood for 50 ps at 300, 375, 450, 525 and 600 K. Relaxed at 0 K, the last frame from 300, 450 and 525 K returned to the starting structure. That from 375 K ended level with the starting structure, with 63 atoms more than 0.7 Å from any starting site of their element, and 600 K gave such a state too. At 375 K a fifth or more of every element ended over 2 Å from its start, as when a layer or chain slides or a part of the box changes its form. At 600 K a fifth or more of every element lay over 0.7 Å from any starting site of that element once the last frame was relaxed, as when a layer or chain slides or a part of the box changes its form. No element's own diffusion was resolved while the framework stood.

### Thermal motion

The atoms' paths were followed over the last 40 ps of each run.

The mean squared displacement of Li, in Å²:

| Time (ps) | 300 K | 375 K | 450 K | 525 K | 600 K |
| --- | --- | --- | --- | --- | --- |
| 0.05 | 0.173 | 0.214 | 0.259 | 0.294 | 0.348 |
| 0.10 | 0.208 | 0.271 | 0.340 | 0.407 | 0.493 |
| 0.15 | 0.188 | 0.255 | 0.334 | 0.408 | 0.520 |
| 0.25 | 0.235 | 0.308 | 0.391 | 0.468 | 0.614 |
| 0.45 | 0.243 | 0.333 | 0.420 | 0.504 | 0.695 |
| 0.75 | 0.239 | 0.339 | 0.406 | 0.493 | 0.713 |
| 1.35 | 0.261 | 0.405 | 0.452 | 0.538 | 0.824 |
| 2.30 | 0.237 | 0.397 | 0.408 | 0.499 | 0.929 |
| 4.00 | 0.248 | 0.440 | 0.423 | 0.525 | 1.036 |
| 6.00 | 0.215 | 0.486 | 0.375 | 0.469 | 1.115 |
| 8.00 | 0.232 | 0.594 | 0.416 | 0.516 | 1.240 |
| 10.00 | 0.252 | 0.663 | 0.420 | 0.491 | 1.396 |
| 12.00 | 0.224 | 0.736 | 0.385 | 0.479 | 1.468 |
| 14.00 | 0.243 | 0.874 | 0.415 | 0.502 | 1.589 |
| 16.00 | 0.246 | 1.036 | 0.390 | 0.460 | 1.704 |

The mean squared displacement of Fe, in Å²:

| Time (ps) | 300 K | 375 K | 450 K | 525 K | 600 K |
| --- | --- | --- | --- | --- | --- |
| 0.05 | 0.027 | 0.033 | 0.041 | 0.046 | 0.054 |
| 0.10 | 0.059 | 0.075 | 0.091 | 0.104 | 0.120 |
| 0.15 | 0.080 | 0.103 | 0.125 | 0.145 | 0.167 |
| 0.25 | 0.116 | 0.153 | 0.187 | 0.219 | 0.256 |
| 0.45 | 0.125 | 0.179 | 0.218 | 0.263 | 0.320 |
| 0.75 | 0.125 | 0.190 | 0.212 | 0.254 | 0.322 |
| 1.35 | 0.145 | 0.254 | 0.249 | 0.299 | 0.402 |
| 2.30 | 0.114 | 0.241 | 0.197 | 0.249 | 0.461 |
| 4.00 | 0.133 | 0.292 | 0.220 | 0.273 | 0.544 |
| 6.00 | 0.106 | 0.344 | 0.182 | 0.223 | 0.633 |
| 8.00 | 0.123 | 0.424 | 0.224 | 0.271 | 0.753 |
| 10.00 | 0.136 | 0.513 | 0.206 | 0.248 | 0.876 |
| 12.00 | 0.116 | 0.609 | 0.202 | 0.239 | 0.928 |
| 14.00 | 0.122 | 0.697 | 0.207 | 0.303 | 1.090 |
| 16.00 | 0.128 | 0.861 | 0.212 | 0.229 | 1.214 |

The mean squared displacement of Br, in Å²:

| Time (ps) | 300 K | 375 K | 450 K | 525 K | 600 K |
| --- | --- | --- | --- | --- | --- |
| 0.05 | 0.021 | 0.027 | 0.033 | 0.037 | 0.044 |
| 0.10 | 0.064 | 0.082 | 0.099 | 0.113 | 0.132 |
| 0.15 | 0.099 | 0.129 | 0.157 | 0.179 | 0.211 |
| 0.25 | 0.127 | 0.171 | 0.210 | 0.244 | 0.290 |
| 0.45 | 0.132 | 0.190 | 0.229 | 0.270 | 0.333 |
| 0.75 | 0.130 | 0.197 | 0.218 | 0.253 | 0.316 |
| 1.35 | 0.152 | 0.266 | 0.262 | 0.301 | 0.403 |
| 2.30 | 0.125 | 0.254 | 0.212 | 0.258 | 0.462 |
| 4.00 | 0.139 | 0.300 | 0.231 | 0.279 | 0.547 |
| 6.00 | 0.109 | 0.353 | 0.191 | 0.223 | 0.642 |
| 8.00 | 0.131 | 0.443 | 0.223 | 0.271 | 0.751 |
| 10.00 | 0.141 | 0.530 | 0.217 | 0.263 | 0.882 |
| 12.00 | 0.120 | 0.606 | 0.212 | 0.237 | 0.933 |
| 14.00 | 0.132 | 0.721 | 0.220 | 0.279 | 1.077 |
| 16.00 | 0.134 | 0.898 | 0.207 | 0.246 | 1.190 |

The mean squared displacement of Sn, in Å²:

| Time (ps) | 300 K | 375 K | 450 K | 525 K | 600 K |
| --- | --- | --- | --- | --- | --- |
| 0.05 | 0.013 | 0.017 | 0.020 | 0.023 | 0.026 |
| 0.10 | 0.033 | 0.042 | 0.050 | 0.056 | 0.065 |
| 0.15 | 0.049 | 0.064 | 0.075 | 0.085 | 0.098 |
| 0.25 | 0.080 | 0.109 | 0.127 | 0.143 | 0.165 |
| 0.45 | 0.111 | 0.157 | 0.182 | 0.207 | 0.247 |
| 0.75 | 0.096 | 0.152 | 0.160 | 0.182 | 0.228 |
| 1.35 | 0.122 | 0.223 | 0.205 | 0.227 | 0.315 |
| 2.30 | 0.090 | 0.208 | 0.153 | 0.182 | 0.368 |
| 4.00 | 0.106 | 0.261 | 0.173 | 0.203 | 0.456 |
| 6.00 | 0.077 | 0.316 | 0.132 | 0.147 | 0.558 |
| 8.00 | 0.102 | 0.410 | 0.160 | 0.189 | 0.655 |
| 10.00 | 0.109 | 0.485 | 0.155 | 0.198 | 0.778 |
| 12.00 | 0.091 | 0.548 | 0.152 | 0.166 | 0.867 |
| 14.00 | 0.109 | 0.675 | 0.152 | 0.197 | 0.989 |
| 16.00 | 0.103 | 0.871 | 0.145 | 0.171 | 1.093 |

U is the variance of an atom's position along one direction, for the atoms that kept to one site, with their mean position over each picosecond within 1 Å of it, and B = 8π²U is the thermal factor that diffraction would measure. Their errors are from the scatter among copies of one site, and from how far the run was off its temperature, and are doubled, since the copies don't move independently. The counts and the furthest move compare an atom's mean position in the last picosecond with that in the first, so they leave out vibration and fast turning. D is a sixth of the slope of the mean squared displacement, between a tenth and four tenths of the run. It is resolved if it's over three times its error, from resampling the atoms, and ten atoms went beyond 2 Å, or if it's over twice its error and five went beyond 6 Å. The element then diffuses if two went beyond 6 Å, and otherwise D is an upper limit. Short of that, it changes place if any atom went beyond 2 Å, and strays if over a quarter of its atoms didn't keep to one site. Otherwise it vibrates, off its site if half its atoms ended over 0.5 Å from any. The box counts as shifted if a fifth of every element went beyond 2 Å, or lay off its sites once relaxed (half, if that changed the energy by over 1.5 meV per atom). U and B are then upper limits, and only an element that went half as far again as any other gets a D.

| T (K) | Element | Atoms | Kept one site | Median from a site (Å) | U (Å²) | B (Å²) | Over 2 Å | Over 6 Å | Furthest (Å) | D (cm²/s) | Verdict |
| --- | --- | --- | --- | --- | --- | --- | --- | --- | --- | --- | --- |
| 300 | Li | 48 | 48 | 0.05 | 0.0393 ± 0.0008 | 3.11 ± 0.07 | 0 | 0 | 0.2 | not resolved | vibrates |
| 300 | Fe | 24 | 24 | 0.05 | 0.0202 ± 0.0006 | 1.59 ± 0.05 | 0 | 0 | 0.2 | not resolved | vibrates |
| 300 | Br | 168 | 168 | 0.05 | 0.0212 ± 0.0004 | 1.68 ± 0.03 | 0 | 0 | 0.2 | not resolved | vibrates |
| 300 | Sn | 12 | 12 | 0.05 | 0.0158 ± 0.0006 | 1.25 ± 0.05 | 0 | 0 | 0.1 | not resolved | vibrates |
| 375 | Li | 48 | 36 | 0.19 | at most 0.0571 | at most 4.51 | 12 | 0 | 2.5 | not given | box shifted |
| 375 | Fe | 24 | 18 | 0.19 | at most 0.0323 | at most 2.55 | 6 | 0 | 2.5 | not given | box shifted |
| 375 | Br | 168 | 126 | 0.20 | at most 0.0342 | at most 2.70 | 42 | 0 | 2.6 | not given | box shifted |
| 375 | Sn | 12 | 9 | 0.19 | at most 0.0269 | at most 2.13 | 3 | 0 | 2.5 | not given | box shifted |
| 450 | Li | 48 | 47 | 0.10 | 0.0680 ± 0.0014 | 5.37 ± 0.11 | 0 | 0 | 0.5 | not resolved | vibrates |
| 450 | Fe | 24 | 24 | 0.10 | 0.0349 ± 0.0009 | 2.76 ± 0.07 | 0 | 0 | 0.5 | not resolved | vibrates |
| 450 | Br | 168 | 168 | 0.10 | 0.0367 ± 0.0006 | 2.90 ± 0.05 | 0 | 0 | 0.6 | not resolved | vibrates |
| 450 | Sn | 12 | 12 | 0.09 | 0.0270 ± 0.0013 | 2.13 ± 0.10 | 0 | 0 | 0.5 | not resolved | vibrates |
| 525 | Li | 48 | 46 | 0.19 | 0.0808 ± 0.0030 | 6.38 ± 0.24 | 0 | 0 | 1.1 | not resolved | vibrates |
| 525 | Fe | 24 | 24 | 0.21 | 0.0416 ± 0.0016 | 3.29 ± 0.13 | 0 | 0 | 0.4 | not resolved | vibrates |
| 525 | Br | 168 | 168 | 0.19 | 0.0427 ± 0.0014 | 3.37 ± 0.11 | 0 | 0 | 0.4 | not resolved | vibrates |
| 525 | Sn | 12 | 12 | 0.18 | 0.0306 ± 0.0012 | 2.42 ± 0.10 | 0 | 0 | 0.3 | not resolved | vibrates |
| 600 | Li | 48 | 25 | 0.30 | at most 0.1302 | at most 10.28 | 0 | 0 | 1.9 | not given | box shifted |
| 600 | Fe | 24 | 16 | 0.33 | at most 0.0778 | at most 6.15 | 0 | 0 | 1.6 | not given | box shifted |
| 600 | Br | 168 | 108 | 0.31 | at most 0.0766 | at most 6.05 | 0 | 0 | 1.6 | not given | box shifted |
| 600 | Sn | 12 | 9 | 0.28 | at most 0.0622 | at most 4.91 | 0 | 0 | 1.5 | not given | box shifted |

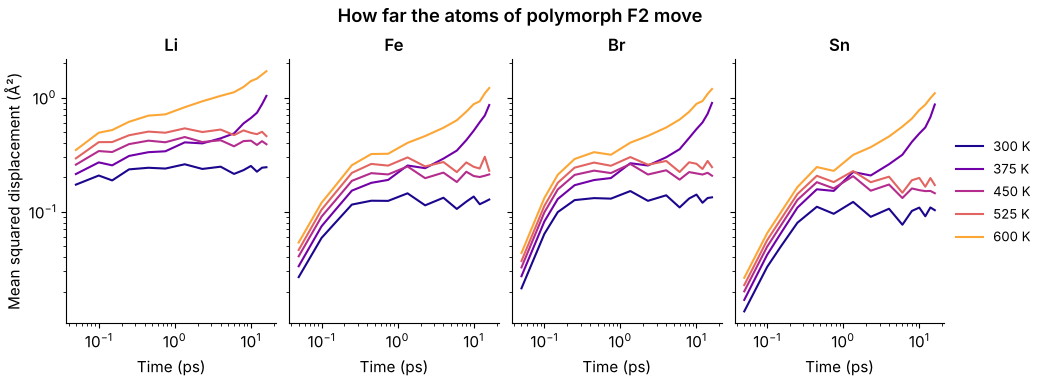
Each element's mean squared displacement against time in polymorph F2, with no defects put in. A level line is bounded motion, such as vibration or a group's turning, and one that keeps rising is hopping, diffusion or the sliding of layers or chains.

### Radial distributions

g(r) is the density of one element's atoms at a distance r from another's, over their mean density. It was gathered in the mean cell in steps of 0.05 Å, and is printed in steps of 0.1 Å from the first that isn't empty.

At 300 K:

| r (Å) | Li–Li | Li–Fe | Li–Br | Li–Sn | Fe–Fe | Fe–Br | Fe–Sn | Br–Br | Br–Sn | Sn–Sn |
| --- | --- | --- | --- | --- | --- | --- | --- | --- | --- | --- |
| 2.25 | 0 | 0 | 0.03 | 0 | 0 | 0.12 | 0 | 0 | 0 | 0 |
| 2.35 | 0 | 0 | 0.45 | 0 | 0 | 2.87 | 0 | 0 | 0.02 | 0 |
| 2.45 | 0 | 0 | 2.03 | 0 | 0 | 8.05 | 0 | 0 | 1.61 | 0 |
| 2.55 | 0 | 0 | 4.88 | 0 | 0 | 7.89 | 0 | 0 | 12.34 | 0 |
| 2.65 | 0 | 0 | 5.89 | 0 | 0 | 5.47 | 0 | 0 | 11.17 | 0 |
| 2.75 | 0 | 0 | 5.13 | 0 | 0 | 2.75 | 0 | 0 | 2.28 | 0 |
| 2.85 | 0 | 0 | 3.39 | 0 | 0 | 0.97 | 0 | 0 | 0.16 | 0 |
| 2.95 | 0 | 0 | 1.95 | 0 | 0 | 0.29 | 0 | 0 | 0 | 0 |
| 3.05 | 0 | 0 | 0.94 | 0 | 0 | 0.09 | 0 | 0 | 0 | 0 |
| 3.15 | 0.04 | 0.08 | 0.43 | 0 | 0 | 0.03 | 0 | 0 | 0 | 0 |
| 3.25 | 0.21 | 0.24 | 0.17 | 0 | 0 | 0.01 | 0 | 0.05 | 0 | 0 |
| 3.35 | 0.42 | 0.63 | 0.06 | 0.07 | 0 | 0 | 0 | 0.36 | 0 | 0 |
| 3.45 | 1.06 | 1.97 | 0.02 | 0.64 | 0 | 0 | 0 | 1.28 | 0 | 0 |
| 3.55 | 1.85 | 3.99 | 0 | 2.68 | 0 | 0 | 0 | 3.01 | 0 | 0 |
| 3.65 | 2.97 | 5.77 | 0 | 6.61 | 0.41 | 0 | 0 | 4.52 | 0 | 0 |
| 3.75 | 3.36 | 5.68 | 0 | 10.38 | 3.55 | 0 | 0 | 4.58 | 0 | 0 |
| 3.85 | 3.27 | 4.98 | 0.01 | 10.34 | 7.88 | 0 | 0 | 3.99 | 0 | 0 |
| 3.95 | 2.51 | 3.52 | 0.02 | 8.35 | 9.18 | 0 | 0 | 3.28 | 0 | 0 |
| 4.05 | 1.64 | 2.08 | 0.07 | 3.83 | 5.09 | 0 | 0 | 2.32 | 0 | 0 |
| 4.15 | 0.90 | 1.15 | 0.19 | 1.33 | 1.65 | 0.02 | 0 | 1.40 | 0 | 0 |
| 4.25 | 0.39 | 0.46 | 0.52 | 0.38 | 0.39 | 0.07 | 0 | 0.67 | 0 | 0 |
| 4.35 | 0.18 | 0.17 | 0.98 | 0.10 | 0.08 | 0.38 | 0 | 0.25 | 0.04 | 0 |
| 4.45 | 0.08 | 0.04 | 1.48 | 0 | 0.02 | 0.91 | 0 | 0.08 | 0.28 | 0 |
| 4.55 | 0.01 | 0.01 | 1.84 | 0 | 0 | 1.90 | 0 | 0.02 | 0.84 | 0 |
| 4.65 | 0 | 0 | 1.91 | 0 | 0 | 2.58 | 0 | 0.01 | 1.76 | 0 |
| 4.75 | 0 | 0 | 1.57 | 0 | 0 | 2.07 | 0 | 0.02 | 2.24 | 0 |
| 4.85 | 0 | 0 | 1.16 | 0 | 0 | 1.42 | 0 | 0.06 | 2.23 | 0 |
| 4.95 | 0 | 0 | 0.83 | 0 | 0 | 0.79 | 0 | 0.23 | 1.48 | 0 |
| 5.05 | 0 | 0 | 0.70 | 0 | 0 | 0.55 | 0 | 0.51 | 0.90 | 0 |
| 5.15 | 0 | 0 | 0.60 | 0 | 0 | 0.59 | 0 | 0.80 | 0.77 | 0 |
| 5.25 | 0 | 0 | 0.56 | 0 | 0 | 0.63 | 0 | 0.92 | 0.82 | 0 |
| 5.35 | 0 | 0.01 | 0.48 | 0 | 0 | 0.59 | 0 | 0.96 | 0.70 | 0 |
| 5.45 | 0.01 | 0.01 | 0.41 | 0.01 | 0 | 0.45 | 0 | 0.94 | 0.45 | 0 |
| 5.55 | 0 | 0 | 0.50 | 0.02 | 0 | 0.42 | 0 | 0.82 | 0.28 | 0 |
| 5.65 | 0.02 | 0.03 | 0.84 | 0.02 | 0 | 0.67 | 0 | 0.58 | 0.33 | 0 |
| 5.75 | 0.05 | 0.09 | 1.52 | 0.10 | 0 | 1.51 | 0 | 0.36 | 0.89 | 0 |
| 5.85 | 0.08 | 0.13 | 2.24 | 0.18 | 0 | 2.48 | 0 | 0.19 | 1.88 | 0 |
| 5.95 | 0.15 | 0.28 | 2.65 | 0.25 | 0 | 3.17 | 0 | 0.16 | 3.21 | 0 |

At 375 K:

| r (Å) | Li–Li | Li–Fe | Li–Br | Li–Sn | Fe–Fe | Fe–Br | Fe–Sn | Br–Br | Br–Sn | Sn–Sn |
| --- | --- | --- | --- | --- | --- | --- | --- | --- | --- | --- |
| 2.25 | 0 | 0 | 0.09 | 0 | 0 | 0.19 | 0 | 0 | 0 | 0 |
| 2.35 | 0 | 0 | 0.69 | 0 | 0 | 3.29 | 0 | 0 | 0.03 | 0 |
| 2.45 | 0 | 0 | 2.42 | 0 | 0 | 7.84 | 0 | 0 | 1.98 | 0 |
| 2.55 | 0 | 0 | 4.56 | 0 | 0 | 7.75 | 0 | 0 | 11.91 | 0 |
| 2.65 | 0 | 0 | 5.36 | 0 | 0 | 4.99 | 0 | 0 | 10.79 | 0 |
| 2.75 | 0 | 0 | 4.69 | 0 | 0 | 2.78 | 0 | 0 | 2.83 | 0 |
| 2.85 | 0 | 0 | 3.32 | 0 | 0 | 1.18 | 0 | 0 | 0.33 | 0 |
| 2.95 | 0 | 0 | 2.05 | 0 | 0 | 0.51 | 0 | 0 | 0 | 0 |
| 3.05 | 0.04 | 0 | 1.12 | 0 | 0 | 0.15 | 0 | 0 | 0.01 | 0 |
| 3.15 | 0.07 | 0.08 | 0.61 | 0 | 0 | 0.06 | 0 | 0.01 | 0 | 0 |
| 3.25 | 0.40 | 0.27 | 0.32 | 0.05 | 0 | 0.03 | 0 | 0.08 | 0 | 0 |
| 3.35 | 0.70 | 0.89 | 0.16 | 0.16 | 0 | 0.01 | 0 | 0.45 | 0 | 0 |
| 3.45 | 1.11 | 2.20 | 0.06 | 0.85 | 0.03 | 0.01 | 0 | 1.50 | 0 | 0 |
| 3.55 | 1.86 | 3.77 | 0.02 | 2.50 | 0.12 | 0 | 0 | 3.01 | 0 | 0 |
| 3.65 | 2.57 | 5.01 | 0.02 | 6.11 | 0.77 | 0 | 0 | 4.26 | 0 | 0 |
| 3.75 | 2.85 | 5.50 | 0.01 | 9.02 | 3.31 | 0 | 0 | 4.35 | 0 | 0 |
| 3.85 | 2.80 | 4.39 | 0.02 | 10.37 | 7.16 | 0 | 0 | 3.67 | 0 | 0 |
| 3.95 | 2.43 | 3.61 | 0.05 | 7.66 | 8.14 | 0 | 0 | 2.96 | 0 | 0 |
| 4.05 | 1.74 | 2.54 | 0.13 | 5.02 | 5.80 | 0.01 | 0 | 2.25 | 0 | 0 |
| 4.15 | 1.26 | 1.60 | 0.29 | 2.22 | 2.34 | 0.04 | 0 | 1.52 | 0 | 0 |
| 4.25 | 0.62 | 0.63 | 0.54 | 0.67 | 0.59 | 0.11 | 0 | 0.96 | 0.04 | 0 |
| 4.35 | 0.34 | 0.29 | 0.93 | 0.20 | 0.12 | 0.46 | 0 | 0.48 | 0.11 | 0 |
| 4.45 | 0.13 | 0.10 | 1.39 | 0.04 | 0.08 | 0.99 | 0 | 0.24 | 0.38 | 0 |
| 4.55 | 0.04 | 0.04 | 1.60 | 0 | 0 | 1.60 | 0 | 0.11 | 0.87 | 0 |
| 4.65 | 0.04 | 0 | 1.72 | 0.01 | 0 | 2.10 | 0 | 0.06 | 1.49 | 0 |
| 4.75 | 0 | 0 | 1.56 | 0 | 0 | 2.10 | 0 | 0.05 | 1.84 | 0 |
| 4.85 | 0.01 | 0 | 1.26 | 0 | 0 | 1.45 | 0 | 0.11 | 1.91 | 0 |
| 4.95 | 0 | 0 | 0.94 | 0 | 0 | 0.99 | 0 | 0.27 | 1.66 | 0 |
| 5.05 | 0 | 0 | 0.72 | 0 | 0 | 0.68 | 0 | 0.54 | 1.22 | 0 |
| 5.15 | 0 | 0 | 0.59 | 0 | 0 | 0.61 | 0 | 0.77 | 0.88 | 0 |
| 5.25 | 0.01 | 0 | 0.54 | 0.01 | 0 | 0.63 | 0 | 0.87 | 0.73 | 0 |
| 5.35 | 0 | 0.01 | 0.51 | 0 | 0 | 0.59 | 0 | 0.84 | 0.58 | 0 |
| 5.45 | 0.01 | 0.01 | 0.52 | 0.01 | 0 | 0.48 | 0 | 0.79 | 0.55 | 0 |
| 5.55 | 0.01 | 0.03 | 0.65 | 0.04 | 0 | 0.57 | 0 | 0.70 | 0.46 | 0 |
| 5.65 | 0.03 | 0.07 | 0.98 | 0.08 | 0 | 0.88 | 0 | 0.58 | 0.59 | 0 |
| 5.75 | 0.05 | 0.07 | 1.50 | 0.09 | 0 | 1.57 | 0 | 0.42 | 0.98 | 0 |
| 5.85 | 0.10 | 0.17 | 2.03 | 0.16 | 0 | 2.38 | 0 | 0.30 | 1.79 | 0 |
| 5.95 | 0.19 | 0.23 | 2.41 | 0.26 | 0 | 2.70 | 0.02 | 0.27 | 2.58 | 0.04 |

At 450 K:

| r (Å) | Li–Li | Li–Fe | Li–Br | Li–Sn | Fe–Fe | Fe–Br | Fe–Sn | Br–Br | Br–Sn | Sn–Sn |
| --- | --- | --- | --- | --- | --- | --- | --- | --- | --- | --- |
| 2.15 | 0 | 0 | 0 | 0 | 0 | 0.01 | 0 | 0 | 0 | 0 |
| 2.25 | 0 | 0 | 0.15 | 0 | 0 | 0.41 | 0 | 0 | 0 | 0 |
| 2.35 | 0 | 0 | 0.93 | 0 | 0 | 3.59 | 0 | 0 | 0.04 | 0 |
| 2.45 | 0 | 0 | 2.83 | 0 | 0 | 7.46 | 0 | 0 | 2.14 | 0 |
| 2.55 | 0 | 0 | 4.18 | 0 | 0 | 7.20 | 0 | 0 | 11.89 | 0 |
| 2.65 | 0 | 0 | 4.89 | 0 | 0 | 4.93 | 0 | 0 | 10.37 | 0 |
| 2.75 | 0 | 0 | 4.20 | 0 | 0 | 2.80 | 0 | 0 | 3.06 | 0 |
| 2.85 | 0 | 0 | 3.16 | 0 | 0 | 1.36 | 0 | 0 | 0.49 | 0 |
| 2.95 | 0.01 | 0 | 2.13 | 0 | 0 | 0.64 | 0 | 0 | 0.03 | 0 |
| 3.05 | 0.07 | 0.02 | 1.34 | 0 | 0 | 0.23 | 0 | 0 | 0 | 0 |
| 3.15 | 0.11 | 0.13 | 0.77 | 0.02 | 0 | 0.10 | 0 | 0.02 | 0 | 0 |
| 3.25 | 0.34 | 0.43 | 0.44 | 0.12 | 0 | 0.07 | 0 | 0.13 | 0 | 0 |
| 3.35 | 0.58 | 1.04 | 0.25 | 0.35 | 0 | 0.05 | 0 | 0.60 | 0 | 0 |
| 3.45 | 1.26 | 2.28 | 0.12 | 0.87 | 0 | 0.01 | 0 | 1.62 | 0 | 0 |
| 3.55 | 1.70 | 3.42 | 0.05 | 2.96 | 0.12 | 0.01 | 0 | 2.89 | 0 | 0 |
| 3.65 | 2.56 | 4.48 | 0.03 | 5.88 | 1.11 | 0 | 0 | 3.95 | 0 | 0 |
| 3.75 | 2.76 | 4.90 | 0.02 | 8.48 | 2.79 | 0 | 0 | 4.21 | 0 | 0 |
| 3.85 | 2.63 | 4.54 | 0.04 | 8.62 | 6.44 | 0 | 0 | 3.55 | 0 | 0 |
| 3.95 | 2.26 | 3.61 | 0.07 | 8.04 | 6.87 | 0 | 0 | 2.88 | 0 | 0 |
| 4.05 | 1.83 | 2.45 | 0.17 | 4.88 | 5.88 | 0.01 | 0 | 2.24 | 0 | 0 |
| 4.15 | 1.23 | 1.74 | 0.35 | 2.78 | 3.36 | 0.06 | 0 | 1.71 | 0.01 | 0 |
| 4.25 | 0.81 | 0.96 | 0.59 | 1.24 | 1.25 | 0.18 | 0 | 1.07 | 0.04 | 0 |
| 4.35 | 0.44 | 0.53 | 0.96 | 0.39 | 0.39 | 0.48 | 0 | 0.62 | 0.13 | 0 |
| 4.45 | 0.24 | 0.22 | 1.25 | 0.20 | 0.07 | 0.96 | 0 | 0.30 | 0.35 | 0 |
| 4.55 | 0.11 | 0.08 | 1.52 | 0.05 | 0 | 1.50 | 0 | 0.14 | 0.79 | 0 |
| 4.65 | 0.04 | 0.04 | 1.60 | 0.01 | 0.02 | 1.90 | 0 | 0.06 | 1.20 | 0 |
| 4.75 | 0.02 | 0.01 | 1.51 | 0.01 | 0 | 1.90 | 0 | 0.06 | 1.82 | 0 |
| 4.85 | 0.01 | 0 | 1.28 | 0 | 0.02 | 1.50 | 0 | 0.12 | 1.98 | 0 |
| 4.95 | 0.01 | 0 | 0.99 | 0.01 | 0 | 1.13 | 0 | 0.27 | 1.73 | 0 |
| 5.05 | 0.01 | 0.01 | 0.79 | 0 | 0 | 0.86 | 0 | 0.51 | 1.22 | 0 |
| 5.15 | 0 | 0.01 | 0.68 | 0 | 0 | 0.72 | 0 | 0.76 | 1.00 | 0 |
| 5.25 | 0 | 0.02 | 0.56 | 0.01 | 0 | 0.59 | 0 | 0.83 | 0.81 | 0 |
| 5.35 | 0.02 | 0.01 | 0.51 | 0.01 | 0 | 0.57 | 0 | 0.79 | 0.60 | 0 |
| 5.45 | 0.01 | 0.02 | 0.54 | 0.02 | 0 | 0.55 | 0 | 0.76 | 0.59 | 0 |
| 5.55 | 0.02 | 0.05 | 0.71 | 0.03 | 0 | 0.62 | 0 | 0.73 | 0.53 | 0 |
| 5.65 | 0.07 | 0.09 | 1.02 | 0.09 | 0 | 0.92 | 0 | 0.59 | 0.66 | 0 |
| 5.75 | 0.09 | 0.16 | 1.48 | 0.11 | 0 | 1.52 | 0 | 0.50 | 1.03 | 0 |
| 5.85 | 0.16 | 0.19 | 1.85 | 0.16 | 0 | 2.13 | 0.01 | 0.36 | 1.70 | 0 |
| 5.95 | 0.26 | 0.31 | 2.16 | 0.30 | 0.01 | 2.39 | 0.05 | 0.31 | 2.30 | 0 |

At 525 K:

| r (Å) | Li–Li | Li–Fe | Li–Br | Li–Sn | Fe–Fe | Fe–Br | Fe–Sn | Br–Br | Br–Sn | Sn–Sn |
| --- | --- | --- | --- | --- | --- | --- | --- | --- | --- | --- |
| 2.15 | 0 | 0 | 0.01 | 0 | 0 | 0.01 | 0 | 0 | 0 | 0 |
| 2.25 | 0 | 0 | 0.21 | 0 | 0 | 0.60 | 0 | 0 | 0 | 0 |
| 2.35 | 0 | 0 | 1.14 | 0 | 0 | 3.81 | 0 | 0 | 0.11 | 0 |
| 2.45 | 0 | 0 | 2.85 | 0 | 0 | 7.31 | 0 | 0 | 2.62 | 0 |
| 2.55 | 0 | 0 | 4.21 | 0 | 0 | 7.30 | 0 | 0 | 10.93 | 0 |
| 2.65 | 0 | 0 | 4.52 | 0 | 0 | 4.55 | 0 | 0 | 10.23 | 0 |
| 2.75 | 0 | 0 | 3.86 | 0 | 0 | 2.70 | 0 | 0 | 3.61 | 0 |
| 2.85 | 0.02 | 0 | 3.10 | 0 | 0 | 1.43 | 0 | 0 | 0.67 | 0 |
| 2.95 | 0.05 | 0.01 | 2.15 | 0 | 0 | 0.69 | 0 | 0 | 0.07 | 0 |
| 3.05 | 0.10 | 0.05 | 1.36 | 0 | 0 | 0.33 | 0 | 0 | 0.02 | 0 |
| 3.15 | 0.14 | 0.17 | 0.90 | 0.04 | 0 | 0.19 | 0 | 0.02 | 0 | 0 |
| 3.25 | 0.46 | 0.39 | 0.56 | 0.04 | 0 | 0.09 | 0 | 0.18 | 0 | 0 |
| 3.35 | 0.69 | 1.12 | 0.34 | 0.37 | 0 | 0.07 | 0 | 0.66 | 0 | 0 |
| 3.45 | 1.20 | 2.33 | 0.19 | 1.19 | 0.03 | 0.02 | 0 | 1.59 | 0 | 0 |
| 3.55 | 1.42 | 3.51 | 0.11 | 2.77 | 0.36 | 0.03 | 0 | 2.85 | 0 | 0 |
| 3.65 | 2.00 | 4.22 | 0.05 | 5.50 | 1.01 | 0.01 | 0 | 3.81 | 0 | 0 |
| 3.75 | 2.45 | 4.54 | 0.05 | 7.90 | 3.08 | 0.01 | 0 | 3.84 | 0 | 0 |
| 3.85 | 2.45 | 4.38 | 0.05 | 8.22 | 5.55 | 0 | 0 | 3.50 | 0 | 0 |
| 3.95 | 2.31 | 3.59 | 0.09 | 7.11 | 6.67 | 0.01 | 0 | 2.88 | 0 | 0 |
| 4.05 | 1.97 | 2.64 | 0.22 | 5.38 | 5.55 | 0.01 | 0 | 2.27 | 0 | 0 |
| 4.15 | 1.59 | 1.82 | 0.36 | 3.13 | 3.75 | 0.07 | 0 | 1.75 | 0.02 | 0 |
| 4.25 | 1.00 | 1.14 | 0.61 | 1.90 | 1.60 | 0.20 | 0 | 1.21 | 0.04 | 0 |
| 4.35 | 0.48 | 0.62 | 0.90 | 0.83 | 0.44 | 0.45 | 0 | 0.77 | 0.10 | 0 |
| 4.45 | 0.35 | 0.32 | 1.20 | 0.33 | 0.21 | 0.87 | 0 | 0.43 | 0.34 | 0 |
| 4.55 | 0.17 | 0.15 | 1.42 | 0.19 | 0.05 | 1.37 | 0 | 0.20 | 0.68 | 0 |
| 4.65 | 0.06 | 0.06 | 1.49 | 0.03 | 0.12 | 1.77 | 0 | 0.11 | 1.12 | 0 |
| 4.75 | 0.03 | 0.01 | 1.42 | 0.01 | 0.02 | 1.83 | 0 | 0.09 | 1.67 | 0 |
| 4.85 | 0.03 | 0.02 | 1.32 | 0.03 | 0 | 1.59 | 0 | 0.15 | 1.73 | 0 |
| 4.95 | 0.02 | 0 | 1.02 | 0.02 | 0.02 | 1.25 | 0 | 0.27 | 1.77 | 0 |
| 5.05 | 0.01 | 0 | 0.84 | 0.01 | 0 | 0.90 | 0 | 0.49 | 1.45 | 0 |
| 5.15 | 0.01 | 0.01 | 0.67 | 0 | 0 | 0.73 | 0 | 0.71 | 1.13 | 0 |
| 5.25 | 0.01 | 0.02 | 0.64 | 0.01 | 0 | 0.66 | 0 | 0.77 | 0.86 | 0 |
| 5.35 | 0.02 | 0.03 | 0.57 | 0.01 | 0 | 0.59 | 0 | 0.79 | 0.73 | 0 |
| 5.45 | 0.03 | 0.03 | 0.60 | 0.05 | 0 | 0.58 | 0 | 0.71 | 0.61 | 0 |
| 5.55 | 0.05 | 0.07 | 0.76 | 0.06 | 0 | 0.68 | 0 | 0.66 | 0.51 | 0 |
| 5.65 | 0.08 | 0.12 | 1.05 | 0.06 | 0 | 0.99 | 0 | 0.60 | 0.64 | 0 |
| 5.75 | 0.11 | 0.13 | 1.40 | 0.12 | 0 | 1.40 | 0.01 | 0.51 | 1.04 | 0 |
| 5.85 | 0.20 | 0.21 | 1.75 | 0.18 | 0 | 1.91 | 0.02 | 0.42 | 1.56 | 0 |
| 5.95 | 0.31 | 0.29 | 2.03 | 0.22 | 0.01 | 2.23 | 0.03 | 0.38 | 2.08 | 0.04 |

At 600 K:

| r (Å) | Li–Li | Li–Fe | Li–Br | Li–Sn | Fe–Fe | Fe–Br | Fe–Sn | Br–Br | Br–Sn | Sn–Sn |
| --- | --- | --- | --- | --- | --- | --- | --- | --- | --- | --- |
| 2.15 | 0 | 0 | 0.05 | 0 | 0 | 0.02 | 0 | 0 | 0 | 0 |
| 2.25 | 0 | 0 | 0.38 | 0 | 0 | 0.81 | 0 | 0 | 0 | 0 |
| 2.35 | 0 | 0 | 1.45 | 0 | 0 | 4.31 | 0 | 0 | 0.14 | 0 |
| 2.45 | 0 | 0 | 2.93 | 0 | 0 | 7.09 | 0 | 0 | 2.93 | 0 |
| 2.55 | 0 | 0 | 4.09 | 0 | 0 | 6.61 | 0 | 0 | 10.75 | 0 |
| 2.65 | 0.01 | 0 | 4.15 | 0 | 0 | 4.66 | 0 | 0 | 9.63 | 0 |
| 2.75 | 0 | 0 | 3.62 | 0 | 0 | 2.63 | 0 | 0 | 3.91 | 0 |
| 2.85 | 0 | 0 | 2.82 | 0 | 0 | 1.49 | 0 | 0 | 0.97 | 0 |
| 2.95 | 0.05 | 0.01 | 2.04 | 0 | 0 | 0.78 | 0 | 0 | 0.17 | 0 |
| 3.05 | 0.13 | 0.09 | 1.55 | 0 | 0 | 0.43 | 0 | 0.01 | 0.03 | 0 |
| 3.15 | 0.16 | 0.20 | 0.98 | 0 | 0 | 0.22 | 0 | 0.05 | 0 | 0 |
| 3.25 | 0.48 | 0.67 | 0.65 | 0.13 | 0 | 0.13 | 0 | 0.23 | 0 | 0 |
| 3.35 | 0.87 | 1.50 | 0.40 | 0.60 | 0.03 | 0.07 | 0 | 0.81 | 0 | 0 |
| 3.45 | 1.10 | 2.20 | 0.25 | 1.52 | 0.13 | 0.05 | 0 | 1.82 | 0 | 0 |
| 3.55 | 1.48 | 3.06 | 0.16 | 3.13 | 0.24 | 0.03 | 0 | 2.76 | 0 | 0 |
| 3.65 | 1.95 | 3.90 | 0.10 | 4.96 | 1.19 | 0.02 | 0 | 3.46 | 0 | 0 |
| 3.75 | 2.03 | 4.08 | 0.09 | 7.01 | 3.17 | 0.01 | 0 | 3.70 | 0 | 0 |
| 3.85 | 2.29 | 4.12 | 0.12 | 7.18 | 4.35 | 0.01 | 0 | 3.27 | 0 | 0 |
| 3.95 | 2.13 | 3.63 | 0.16 | 7.30 | 6.08 | 0.01 | 0 | 2.77 | 0 | 0 |
| 4.05 | 1.76 | 2.71 | 0.28 | 5.38 | 5.44 | 0.05 | 0 | 2.23 | 0 | 0 |
| 4.15 | 1.53 | 1.92 | 0.41 | 3.74 | 3.84 | 0.13 | 0 | 1.74 | 0.01 | 0 |
| 4.25 | 1.11 | 1.36 | 0.63 | 2.45 | 2.27 | 0.23 | 0 | 1.24 | 0.06 | 0 |
| 4.35 | 0.67 | 0.65 | 0.92 | 0.86 | 1.15 | 0.54 | 0 | 0.85 | 0.14 | 0 |
| 4.45 | 0.55 | 0.45 | 1.15 | 0.47 | 0.29 | 0.89 | 0 | 0.56 | 0.37 | 0 |
| 4.55 | 0.33 | 0.29 | 1.24 | 0.20 | 0.18 | 1.24 | 0 | 0.36 | 0.64 | 0 |
| 4.65 | 0.18 | 0.12 | 1.36 | 0.17 | 0.12 | 1.53 | 0 | 0.23 | 1.15 | 0 |
| 4.75 | 0.11 | 0.08 | 1.32 | 0.07 | 0 | 1.59 | 0 | 0.18 | 1.53 | 0 |
| 4.85 | 0.08 | 0.08 | 1.23 | 0.05 | 0.02 | 1.50 | 0 | 0.22 | 1.58 | 0 |
| 4.95 | 0.05 | 0.03 | 1.03 | 0.06 | 0 | 1.26 | 0 | 0.34 | 1.52 | 0 |
| 5.05 | 0.07 | 0.03 | 0.91 | 0.04 | 0 | 0.99 | 0 | 0.51 | 1.34 | 0 |
| 5.15 | 0.03 | 0 | 0.74 | 0.03 | 0 | 0.76 | 0 | 0.68 | 1.16 | 0 |
| 5.25 | 0.06 | 0.04 | 0.66 | 0.03 | 0 | 0.68 | 0 | 0.74 | 0.91 | 0 |
| 5.35 | 0.06 | 0.04 | 0.64 | 0.08 | 0 | 0.59 | 0 | 0.68 | 0.74 | 0 |
| 5.45 | 0.07 | 0.06 | 0.69 | 0.02 | 0 | 0.65 | 0 | 0.63 | 0.61 | 0 |
| 5.55 | 0.07 | 0.08 | 0.86 | 0.08 | 0 | 0.80 | 0 | 0.61 | 0.65 | 0 |
| 5.65 | 0.10 | 0.12 | 1.11 | 0.06 | 0 | 1.12 | 0 | 0.55 | 0.84 | 0 |
| 5.75 | 0.16 | 0.20 | 1.39 | 0.16 | 0 | 1.46 | 0.01 | 0.49 | 1.17 | 0 |
| 5.85 | 0.21 | 0.22 | 1.63 | 0.15 | 0 | 1.94 | 0.01 | 0.46 | 1.55 | 0 |
| 5.95 | 0.34 | 0.25 | 1.84 | 0.22 | 0.01 | 2.13 | 0.13 | 0.46 | 2.05 | 0 |

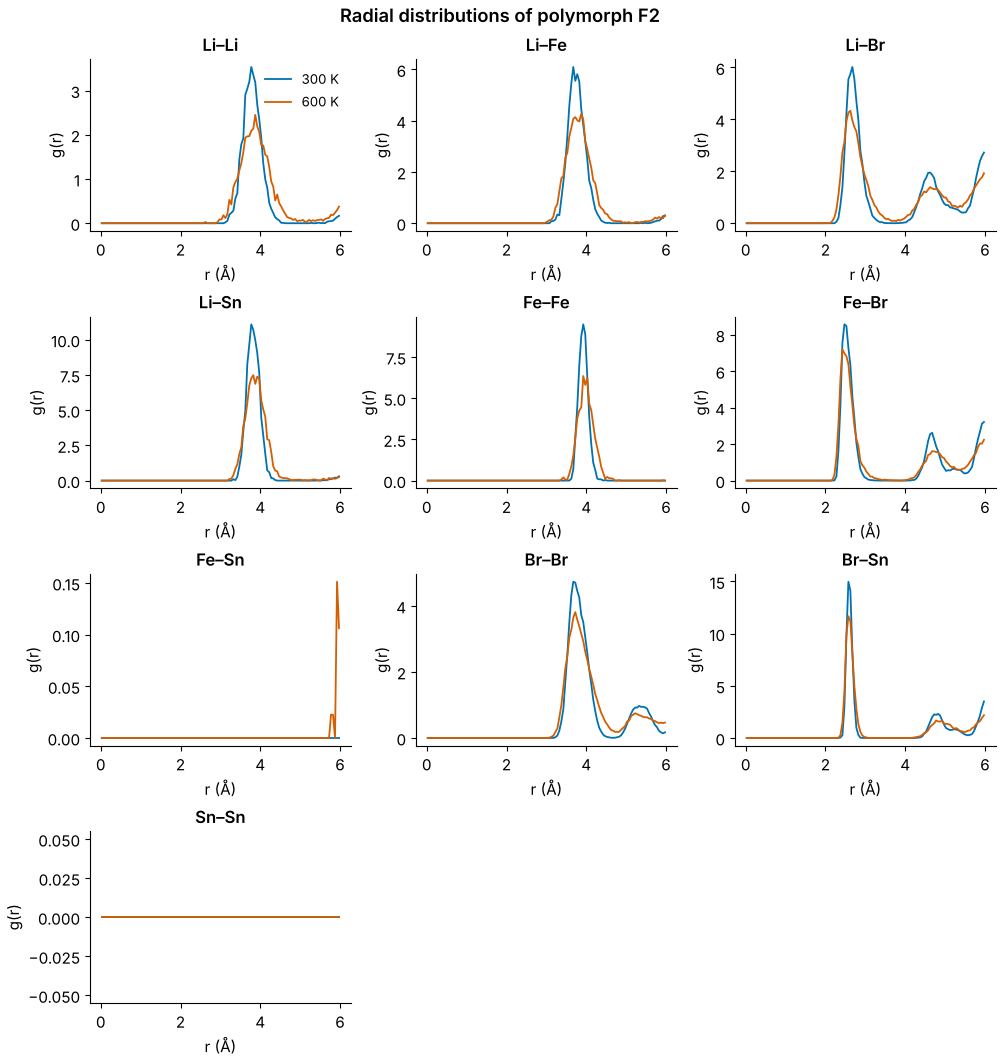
The radial distribution of each pair of elements in polymorph F2, at 300 and 600 K.

The number of neighbours is the integral of 4πr²ρ g(r) out to the minimum after the first peak, on the finer steps. A peak under 0.8 doesn't count, and a pair is left out unless g(r), smoothed, then falls to under 1 and under 0.6 of the peak within the range gathered.

| T (K) | Pair | Peak (Å) | Height | Minimum (Å) | Of the second round the first | Of the first round the second |
| --- | --- | --- | --- | --- | --- | --- |
| 300 | Li–Li | 3.78 | 3.5 | 4.75 | 2.50 | 2.50 |
| 375 | Li–Li | 3.73 | 3.1 | 5.15 | 2.50 | 2.50 |
| 450 | Li–Li | 3.78 | 2.8 | 5.25 | 2.51 | 2.51 |
| 525 | Li–Li | 3.73 | 2.6 | 5.20 | 2.51 | 2.51 |
| 600 | Li–Li | 3.88 | 2.4 | 5.20 | 2.55 | 2.55 |
| 300 | Li–Fe | 3.68 | 6.1 | 4.75 | 2.00 | 4.00 |
| 375 | Li–Fe | 3.73 | 5.7 | 4.95 | 2.00 | 4.00 |
| 450 | Li–Fe | 3.78 | 5.0 | 4.95 | 2.00 | 4.00 |
| 525 | Li–Fe | 3.78 | 4.8 | 5.05 | 2.00 | 4.00 |
| 600 | Li–Fe | 3.88 | 4.3 | 5.15 | 2.00 | 4.01 |
| 300 | Li–Br | 2.68 | 6.0 | 3.75 | 6.00 | 1.71 |
| 375 | Li–Br | 2.62 | 5.4 | 3.75 | 6.00 | 1.71 |
| 450 | Li–Br | 2.68 | 5.0 | 3.75 | 6.00 | 1.71 |
| 525 | Li–Br | 2.68 | 4.6 | 3.75 | 5.99 | 1.71 |
| 600 | Li–Br | 2.62 | 4.3 | 3.75 | 5.98 | 1.71 |
| 300 | Li–Sn | 3.78 | 11.1 | 4.55 | 1.50 | 6.00 |
| 375 | Li–Sn | 3.83 | 10.6 | 4.80 | 1.50 | 6.00 |
| 450 | Li–Sn | 3.78 | 8.9 | 5.10 | 1.50 | 6.00 |
| 525 | Li–Sn | 3.78 | 8.3 | 5.15 | 1.50 | 6.01 |
| 600 | Li–Sn | 3.83 | 7.5 | 5.20 | 1.51 | 6.04 |
| 300 | Fe–Fe | 3.93 | 9.5 | 4.65 | 2.00 | 2.00 |
| 375 | Fe–Fe | 3.88 | 8.3 | 4.60 | 2.00 | 2.00 |
| 450 | Fe–Fe | 3.88 | 7.3 | 5.00 | 2.00 | 2.00 |
| 525 | Fe–Fe | 3.98 | 7.7 | 5.15 | 2.00 | 2.00 |
| 600 | Fe–Fe | 3.93 | 6.3 | 5.00 | 2.00 | 2.00 |
| 300 | Fe–Br | 2.48 | 8.6 | 3.65 | 6.00 | 0.86 |
| 375 | Fe–Br | 2.48 | 8.6 | 3.90 | 6.00 | 0.86 |
| 450 | Fe–Br | 2.48 | 7.8 | 3.75 | 6.00 | 0.86 |
| 525 | Fe–Br | 2.53 | 7.9 | 3.85 | 6.00 | 0.86 |
| 600 | Fe–Br | 2.43 | 7.2 | 3.85 | 6.00 | 0.86 |
| 300 | Br–Br | 3.68 | 4.7 | 4.70 | 12.00 | 12.00 |
| 375 | Br–Br | 3.73 | 4.4 | 4.75 | 12.01 | 12.01 |
| 450 | Br–Br | 3.73 | 4.3 | 4.75 | 12.00 | 12.00 |
| 525 | Br–Br | 3.68 | 3.9 | 4.75 | 12.00 | 12.00 |
| 600 | Br–Br | 3.73 | 3.8 | 4.80 | 12.03 | 12.03 |
| 300 | Br–Sn | 2.58 | 15.0 | 3.05 | 0.43 | 6.00 |
| 375 | Br–Sn | 2.58 | 14.0 | 3.25 | 0.43 | 6.00 |
| 450 | Br–Sn | 2.58 | 13.7 | 3.15 | 0.43 | 6.00 |
| 525 | Br–Sn | 2.58 | 12.2 | 3.25 | 0.43 | 6.00 |
| 600 | Br–Sn | 2.58 | 11.7 | 3.20 | 0.43 | 6.00 |

### Vibrational spectra

Each element's spectrum is the power of the Fourier transform of its velocities, in overlapping windows of 4 ps, with the frequencies corrected for the time step. For comparison the 756 harmonic modes of the same box were found at 0 K by finite displacements, up to 9.5 THz, and none is imaginary beyond 0.3i THz. The difference between the two is from expansion and anharmonic motion.

The spectrum of Li in 1/THz, smoothed by a Gaussian of σ = 0.15 THz, up to 10.6 THz and without the empty rows:

| THz | Harmonic | 300 K | 375 K | 450 K | 525 K | 600 K |
| --- | --- | --- | --- | --- | --- | --- |
| 0.12 | 0.001 | 0.001 | 0.002 | 0.001 | 0.001 | 0.002 |
| 0.38 | 0.002 | 0.002 | 0.003 | 0.002 | 0.003 | 0.004 |
| 0.62 | 0.002 | 0.003 | 0.004 | 0.005 | 0.005 | 0.007 |
| 0.88 | 0.004 | 0.006 | 0.008 | 0.010 | 0.009 | 0.013 |
| 1.12 | 0.009 | 0.011 | 0.012 | 0.015 | 0.015 | 0.019 |
| 1.38 | 0.011 | 0.015 | 0.016 | 0.019 | 0.020 | 0.024 |
| 1.62 | 0.016 | 0.018 | 0.018 | 0.021 | 0.022 | 0.024 |
| 1.88 | 0.015 | 0.017 | 0.018 | 0.022 | 0.023 | 0.025 |
| 2.12 | 0.014 | 0.019 | 0.021 | 0.026 | 0.029 | 0.031 |
| 2.38 | 0.020 | 0.023 | 0.026 | 0.032 | 0.034 | 0.037 |
| 2.62 | 0.020 | 0.023 | 0.026 | 0.032 | 0.034 | 0.039 |
| 2.88 | 0.012 | 0.023 | 0.028 | 0.034 | 0.039 | 0.045 |
| 3.12 | 0.014 | 0.028 | 0.036 | 0.041 | 0.050 | 0.053 |
| 3.38 | 0.019 | 0.033 | 0.042 | 0.044 | 0.056 | 0.054 |
| 3.62 | 0.017 | 0.034 | 0.041 | 0.046 | 0.056 | 0.055 |
| 3.88 | 0.012 | 0.038 | 0.042 | 0.055 | 0.062 | 0.062 |
| 4.12 | 0.005 | 0.050 | 0.054 | 0.068 | 0.073 | 0.072 |
| 4.38 | 0.017 | 0.062 | 0.069 | 0.075 | 0.080 | 0.080 |
| 4.62 | 0.034 | 0.072 | 0.083 | 0.087 | 0.090 | 0.091 |
| 4.88 | 0.030 | 0.094 | 0.101 | 0.110 | 0.106 | 0.109 |
| 5.12 | 0.046 | 0.123 | 0.126 | 0.132 | 0.127 | 0.126 |
| 5.38 | 0.091 | 0.149 | 0.151 | 0.143 | 0.143 | 0.133 |
| 5.62 | 0.150 | 0.165 | 0.165 | 0.147 | 0.149 | 0.137 |
| 5.88 | 0.207 | 0.167 | 0.163 | 0.143 | 0.144 | 0.137 |
| 6.12 | 0.271 | 0.163 | 0.152 | 0.133 | 0.133 | 0.129 |
| 6.38 | 0.203 | 0.155 | 0.141 | 0.126 | 0.126 | 0.121 |
| 6.62 | 0.182 | 0.137 | 0.131 | 0.118 | 0.121 | 0.120 |
| 6.88 | 0.140 | 0.125 | 0.123 | 0.115 | 0.119 | 0.121 |
| 7.12 | 0.307 | 0.134 | 0.126 | 0.121 | 0.123 | 0.120 |
| 7.38 | 0.220 | 0.148 | 0.143 | 0.133 | 0.134 | 0.127 |
| 7.62 | 0.131 | 0.160 | 0.160 | 0.147 | 0.145 | 0.144 |
| 7.88 | 0.223 | 0.175 | 0.172 | 0.163 | 0.156 | 0.156 |
| 8.12 | 0.321 | 0.194 | 0.183 | 0.178 | 0.168 | 0.158 |
| 8.38 | 0.253 | 0.210 | 0.191 | 0.183 | 0.171 | 0.160 |
| 8.62 | 0.308 | 0.210 | 0.188 | 0.181 | 0.167 | 0.159 |
| 8.88 | 0.307 | 0.198 | 0.178 | 0.174 | 0.159 | 0.152 |
| 9.12 | 0.162 | 0.172 | 0.163 | 0.154 | 0.142 | 0.138 |
| 9.38 | 0.158 | 0.136 | 0.134 | 0.128 | 0.119 | 0.119 |
| 9.62 | 0.047 | 0.105 | 0.104 | 0.104 | 0.099 | 0.100 |
| 9.88 | 0.001 | 0.082 | 0.083 | 0.084 | 0.082 | 0.083 |
| 10.12 | 0.000 | 0.061 | 0.067 | 0.071 | 0.068 | 0.069 |
| 10.38 | 0.000 | 0.044 | 0.054 | 0.059 | 0.056 | 0.057 |
| 10.62 | 0.000 | 0.035 | 0.043 | 0.047 | 0.046 | 0.049 |

The spectrum of Fe in 1/THz, smoothed by a Gaussian of σ = 0.15 THz, up to 10.6 THz and without the empty rows:

| THz | Harmonic | 300 K | 375 K | 450 K | 525 K | 600 K |
| --- | --- | --- | --- | --- | --- | --- |
| 0.12 | 0.009 | 0.006 | 0.013 | 0.005 | 0.010 | 0.011 |
| 0.38 | 0.015 | 0.013 | 0.024 | 0.014 | 0.022 | 0.020 |
| 0.62 | 0.018 | 0.025 | 0.034 | 0.036 | 0.037 | 0.040 |
| 0.88 | 0.034 | 0.054 | 0.064 | 0.078 | 0.073 | 0.075 |
| 1.12 | 0.079 | 0.092 | 0.103 | 0.113 | 0.111 | 0.108 |
| 1.38 | 0.101 | 0.114 | 0.124 | 0.129 | 0.125 | 0.126 |
| 1.62 | 0.126 | 0.119 | 0.127 | 0.128 | 0.123 | 0.122 |
| 1.88 | 0.125 | 0.119 | 0.126 | 0.120 | 0.124 | 0.116 |
| 2.12 | 0.113 | 0.133 | 0.137 | 0.130 | 0.132 | 0.121 |
| 2.38 | 0.162 | 0.135 | 0.129 | 0.125 | 0.118 | 0.116 |
| 2.62 | 0.112 | 0.109 | 0.101 | 0.102 | 0.097 | 0.104 |
| 2.88 | 0.096 | 0.099 | 0.098 | 0.103 | 0.100 | 0.107 |
| 3.12 | 0.134 | 0.104 | 0.112 | 0.119 | 0.115 | 0.119 |
| 3.38 | 0.096 | 0.109 | 0.126 | 0.127 | 0.134 | 0.134 |
| 3.62 | 0.108 | 0.121 | 0.128 | 0.127 | 0.135 | 0.132 |
| 3.88 | 0.122 | 0.101 | 0.099 | 0.097 | 0.098 | 0.097 |
| 4.12 | 0.044 | 0.063 | 0.065 | 0.068 | 0.072 | 0.069 |
| 4.38 | 0.012 | 0.062 | 0.067 | 0.069 | 0.074 | 0.068 |
| 4.62 | 0.072 | 0.087 | 0.089 | 0.082 | 0.083 | 0.076 |
| 4.88 | 0.119 | 0.114 | 0.106 | 0.098 | 0.094 | 0.087 |
| 5.12 | 0.127 | 0.136 | 0.121 | 0.112 | 0.108 | 0.101 |
| 5.38 | 0.191 | 0.147 | 0.131 | 0.120 | 0.118 | 0.117 |
| 5.62 | 0.240 | 0.144 | 0.133 | 0.133 | 0.124 | 0.130 |
| 5.88 | 0.158 | 0.144 | 0.134 | 0.142 | 0.135 | 0.142 |
| 6.12 | 0.165 | 0.160 | 0.145 | 0.144 | 0.150 | 0.151 |
| 6.38 | 0.192 | 0.178 | 0.160 | 0.156 | 0.170 | 0.163 |
| 6.62 | 0.179 | 0.178 | 0.167 | 0.175 | 0.180 | 0.179 |
| 6.88 | 0.084 | 0.165 | 0.167 | 0.179 | 0.173 | 0.176 |
| 7.12 | 0.108 | 0.157 | 0.154 | 0.165 | 0.158 | 0.157 |
| 7.38 | 0.105 | 0.149 | 0.136 | 0.141 | 0.139 | 0.141 |
| 7.62 | 0.054 | 0.129 | 0.122 | 0.118 | 0.119 | 0.123 |
| 7.88 | 0.134 | 0.107 | 0.107 | 0.102 | 0.099 | 0.103 |
| 8.12 | 0.187 | 0.091 | 0.093 | 0.085 | 0.084 | 0.085 |
| 8.38 | 0.149 | 0.076 | 0.077 | 0.070 | 0.072 | 0.071 |
| 8.62 | 0.121 | 0.062 | 0.062 | 0.058 | 0.059 | 0.058 |
| 8.88 | 0.054 | 0.048 | 0.048 | 0.048 | 0.046 | 0.047 |
| 9.12 | 0.017 | 0.036 | 0.038 | 0.037 | 0.035 | 0.037 |
| 9.38 | 0.027 | 0.025 | 0.028 | 0.027 | 0.027 | 0.030 |
| 9.62 | 0.007 | 0.018 | 0.019 | 0.020 | 0.021 | 0.023 |
| 9.88 | 0.000 | 0.013 | 0.014 | 0.015 | 0.016 | 0.018 |
| 10.12 | 0.000 | 0.009 | 0.011 | 0.013 | 0.013 | 0.014 |
| 10.38 | 0.000 | 0.007 | 0.009 | 0.011 | 0.011 | 0.011 |
| 10.62 | 0.000 | 0.006 | 0.007 | 0.009 | 0.009 | 0.009 |

The spectrum of Br in 1/THz, smoothed by a Gaussian of σ = 0.15 THz, up to 10.6 THz and without the empty rows:

| THz | Harmonic | 300 K | 375 K | 450 K | 525 K | 600 K |
| --- | --- | --- | --- | --- | --- | --- |
| 0.12 | 0.012 | 0.008 | 0.019 | 0.007 | 0.013 | 0.015 |
| 0.38 | 0.020 | 0.019 | 0.032 | 0.019 | 0.028 | 0.023 |
| 0.62 | 0.025 | 0.035 | 0.046 | 0.049 | 0.047 | 0.048 |
| 0.88 | 0.049 | 0.077 | 0.091 | 0.110 | 0.097 | 0.101 |
| 1.12 | 0.115 | 0.137 | 0.153 | 0.169 | 0.161 | 0.170 |
| 1.38 | 0.144 | 0.190 | 0.200 | 0.213 | 0.215 | 0.230 |
| 1.62 | 0.205 | 0.220 | 0.223 | 0.236 | 0.239 | 0.239 |
| 1.88 | 0.214 | 0.222 | 0.227 | 0.234 | 0.232 | 0.220 |
| 2.12 | 0.232 | 0.240 | 0.243 | 0.256 | 0.250 | 0.242 |
| 2.38 | 0.317 | 0.273 | 0.270 | 0.281 | 0.271 | 0.268 |
| 2.62 | 0.309 | 0.253 | 0.246 | 0.250 | 0.241 | 0.246 |
| 2.88 | 0.203 | 0.223 | 0.223 | 0.222 | 0.228 | 0.243 |
| 3.12 | 0.256 | 0.254 | 0.262 | 0.256 | 0.272 | 0.279 |
| 3.38 | 0.302 | 0.303 | 0.304 | 0.293 | 0.304 | 0.296 |
| 3.62 | 0.361 | 0.290 | 0.271 | 0.263 | 0.261 | 0.250 |
| 3.88 | 0.256 | 0.194 | 0.179 | 0.175 | 0.174 | 0.167 |
| 4.12 | 0.081 | 0.124 | 0.119 | 0.120 | 0.122 | 0.117 |
| 4.38 | 0.082 | 0.115 | 0.103 | 0.105 | 0.100 | 0.097 |
| 4.62 | 0.119 | 0.098 | 0.091 | 0.089 | 0.082 | 0.082 |
| 4.88 | 0.087 | 0.082 | 0.080 | 0.076 | 0.072 | 0.075 |
| 5.12 | 0.059 | 0.079 | 0.077 | 0.072 | 0.075 | 0.078 |
| 5.38 | 0.063 | 0.096 | 0.094 | 0.082 | 0.091 | 0.090 |
| 5.62 | 0.119 | 0.109 | 0.103 | 0.087 | 0.088 | 0.083 |
| 5.88 | 0.088 | 0.083 | 0.074 | 0.066 | 0.063 | 0.060 |
| 6.12 | 0.069 | 0.053 | 0.049 | 0.046 | 0.046 | 0.045 |
| 6.38 | 0.050 | 0.041 | 0.039 | 0.038 | 0.039 | 0.037 |
| 6.62 | 0.036 | 0.032 | 0.030 | 0.032 | 0.033 | 0.032 |
| 6.88 | 0.014 | 0.024 | 0.024 | 0.026 | 0.026 | 0.026 |
| 7.12 | 0.018 | 0.020 | 0.020 | 0.020 | 0.020 | 0.020 |
| 7.38 | 0.015 | 0.017 | 0.016 | 0.016 | 0.016 | 0.016 |
| 7.62 | 0.007 | 0.013 | 0.013 | 0.013 | 0.013 | 0.014 |
| 7.88 | 0.011 | 0.011 | 0.011 | 0.011 | 0.011 | 0.011 |
| 8.12 | 0.016 | 0.010 | 0.009 | 0.009 | 0.009 | 0.009 |
| 8.38 | 0.012 | 0.008 | 0.008 | 0.008 | 0.008 | 0.008 |
| 8.62 | 0.011 | 0.007 | 0.007 | 0.007 | 0.007 | 0.007 |
| 8.88 | 0.008 | 0.006 | 0.006 | 0.006 | 0.006 | 0.006 |
| 9.12 | 0.004 | 0.005 | 0.005 | 0.005 | 0.005 | 0.005 |
| 9.38 | 0.004 | 0.004 | 0.004 | 0.004 | 0.004 | 0.004 |
| 9.62 | 0.001 | 0.003 | 0.003 | 0.003 | 0.003 | 0.004 |
| 9.88 | 0.000 | 0.002 | 0.002 | 0.003 | 0.003 | 0.003 |
| 10.12 | 0.000 | 0.002 | 0.002 | 0.002 | 0.002 | 0.003 |
| 10.38 | 0.000 | 0.002 | 0.002 | 0.002 | 0.002 | 0.002 |
| 10.62 | 0.000 | 0.001 | 0.001 | 0.002 | 0.002 | 0.002 |

The spectrum of Sn in 1/THz, smoothed by a Gaussian of σ = 0.15 THz, up to 10.6 THz and without the empty rows:

| THz | Harmonic | 300 K | 375 K | 450 K | 525 K | 600 K |
| --- | --- | --- | --- | --- | --- | --- |
| 0.12 | 0.018 | 0.012 | 0.027 | 0.011 | 0.019 | 0.021 |
| 0.38 | 0.031 | 0.027 | 0.046 | 0.028 | 0.040 | 0.031 |
| 0.62 | 0.038 | 0.048 | 0.064 | 0.067 | 0.064 | 0.059 |
| 0.88 | 0.074 | 0.107 | 0.123 | 0.143 | 0.125 | 0.119 |
| 1.12 | 0.182 | 0.194 | 0.204 | 0.213 | 0.193 | 0.186 |
| 1.38 | 0.245 | 0.239 | 0.254 | 0.245 | 0.221 | 0.222 |
| 1.62 | 0.266 | 0.203 | 0.225 | 0.210 | 0.182 | 0.180 |
| 1.88 | 0.162 | 0.116 | 0.126 | 0.121 | 0.101 | 0.098 |
| 2.12 | 0.061 | 0.064 | 0.063 | 0.071 | 0.064 | 0.064 |
| 2.38 | 0.070 | 0.060 | 0.055 | 0.067 | 0.064 | 0.070 |
| 2.62 | 0.058 | 0.059 | 0.057 | 0.069 | 0.070 | 0.086 |
| 2.88 | 0.045 | 0.097 | 0.105 | 0.112 | 0.125 | 0.154 |
| 3.12 | 0.146 | 0.220 | 0.216 | 0.213 | 0.229 | 0.246 |
| 3.38 | 0.328 | 0.293 | 0.264 | 0.253 | 0.258 | 0.243 |
| 3.62 | 0.258 | 0.192 | 0.164 | 0.159 | 0.161 | 0.144 |
| 3.88 | 0.051 | 0.060 | 0.053 | 0.056 | 0.060 | 0.057 |
| 4.12 | 0.003 | 0.015 | 0.016 | 0.020 | 0.022 | 0.024 |
| 4.38 | 0.001 | 0.008 | 0.009 | 0.012 | 0.015 | 0.016 |
| 4.62 | 0.001 | 0.008 | 0.010 | 0.013 | 0.016 | 0.019 |
| 4.88 | 0.001 | 0.013 | 0.017 | 0.019 | 0.023 | 0.030 |
| 5.12 | 0.003 | 0.025 | 0.030 | 0.035 | 0.045 | 0.050 |
| 5.38 | 0.016 | 0.057 | 0.068 | 0.071 | 0.087 | 0.088 |
| 5.62 | 0.041 | 0.134 | 0.142 | 0.139 | 0.152 | 0.149 |
| 5.88 | 0.187 | 0.234 | 0.230 | 0.211 | 0.204 | 0.201 |
| 6.12 | 0.442 | 0.274 | 0.261 | 0.239 | 0.232 | 0.223 |
| 6.38 | 0.339 | 0.237 | 0.226 | 0.227 | 0.242 | 0.217 |
| 6.62 | 0.210 | 0.181 | 0.173 | 0.199 | 0.212 | 0.191 |
| 6.88 | 0.059 | 0.142 | 0.138 | 0.155 | 0.155 | 0.160 |
| 7.12 | 0.071 | 0.121 | 0.114 | 0.112 | 0.113 | 0.120 |
| 7.38 | 0.075 | 0.098 | 0.087 | 0.085 | 0.086 | 0.086 |
| 7.62 | 0.041 | 0.072 | 0.068 | 0.068 | 0.067 | 0.071 |
| 7.88 | 0.044 | 0.059 | 0.055 | 0.056 | 0.055 | 0.059 |
| 8.12 | 0.079 | 0.055 | 0.047 | 0.049 | 0.047 | 0.047 |
| 8.38 | 0.071 | 0.053 | 0.043 | 0.043 | 0.040 | 0.039 |
| 8.62 | 0.071 | 0.046 | 0.038 | 0.037 | 0.034 | 0.034 |
| 8.88 | 0.106 | 0.039 | 0.033 | 0.031 | 0.029 | 0.030 |
| 9.12 | 0.051 | 0.031 | 0.030 | 0.025 | 0.025 | 0.025 |
| 9.38 | 0.033 | 0.022 | 0.023 | 0.020 | 0.021 | 0.021 |
| 9.62 | 0.008 | 0.016 | 0.016 | 0.016 | 0.018 | 0.019 |
| 9.88 | 0.000 | 0.013 | 0.013 | 0.014 | 0.015 | 0.017 |
| 10.12 | 0.000 | 0.011 | 0.012 | 0.013 | 0.012 | 0.014 |
| 10.38 | 0.000 | 0.009 | 0.010 | 0.011 | 0.009 | 0.011 |
| 10.62 | 0.000 | 0.007 | 0.008 | 0.009 | 0.008 | 0.008 |

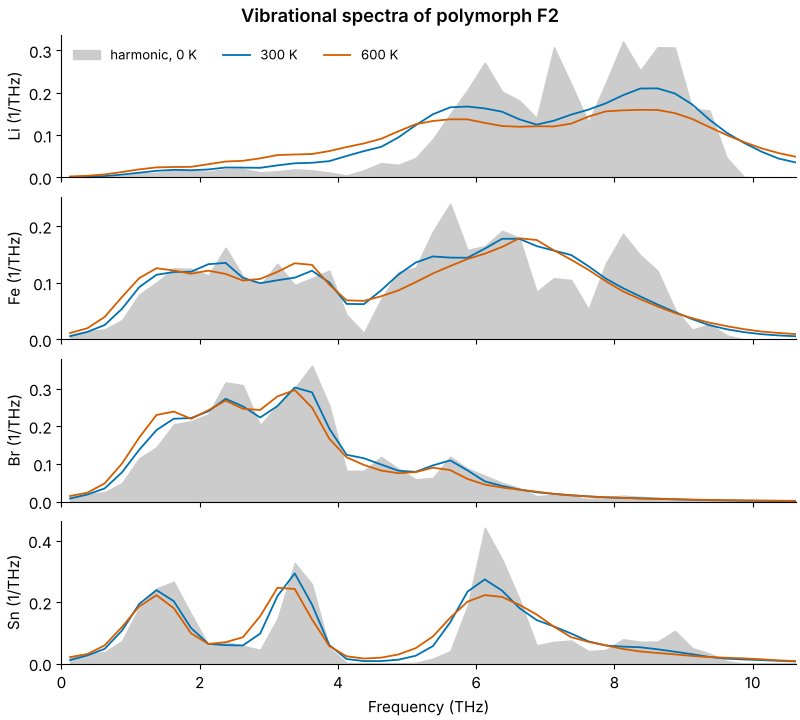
Each element's vibrational spectrum in polymorph F2, from its velocities at 300 and 600 K, over the harmonic spectrum of the same box at 0 K (grey). Each curve has an area of 1.

Each element's mean frequency is the first moment of its spectrum before smoothing, from 0.2 THz to a quarter above the highest harmonic mode. Broad tails count in it, so it can rise while the peaks fall. The table has it in THz, with the error from the scatter between parts of the run, and its change from the harmonic one.

| Element | Harmonic | 300 K | 375 K | 450 K | 525 K | 600 K |
| --- | --- | --- | --- | --- | --- | --- |
| Li | 7.21 | 7.12 ± 0.02 (−1.2%) | 7.05 ± 0.02 (−2.2%) | 7.00 ± 0.02 (−2.9%) | 6.90 ± 0.01 (−4.3%) | 6.87 ± 0.02 (−4.7%) |
| Fe | 5.10 | 5.06 ± 0.01 (−0.7%) | 4.97 ± 0.06 (−2.4%) | 4.97 ± 0.02 (−2.4%) | 4.98 ± 0.04 (−2.4%) | 5.01 ± 0.02 (−1.7%) |
| Br | 3.33 | 3.30 ± 0.03 (−0.7%) | 3.22 ± 0.03 (−3.1%) | 3.17 ± 0.03 (−4.6%) | 3.18 ± 0.01 (−4.3%) | 3.17 ± 0.02 (−4.6%) |
| Sn | 4.54 | 4.55 ± 0.04 (+0.3%) | 4.40 ± 0.06 (−3.0%) | 4.42 ± 0.07 (−2.6%) | 4.49 ± 0.04 (−1.1%) | 4.50 ± 0.05 (−0.8%) |

## Ion migration in Li4Fe2SnBr14, polymorph F2

Barriers to a vacancy's hops by the climbing-image nudged elastic band, and its diffusion by molecular dynamics, in a learned interatomic potential that is given the cell's charge. It asks whether any ion moves easily enough to conduct. Only single vacancies are followed. Interstitials, the cost of making a vacancy, its trapping by dopants, grain boundaries and electronic conduction are left out, and the nuclei are classical. Runs with vacancies were made only for Li, which needn't be the most mobile ion. No barrier was checked in DFT.

Polymorph F2 has several orderings. Only F2-1 was run, and it stands for orderings that have 100% of the weight at 300 K. No run is long enough for the orderings to come to equilibrium, so each keeps the one that it began with unless atoms are seen to move.

### The cell

The hops below are between the numbered atoms of the cell as the potential relaxed it.

Relaxed again in the learned potential, the cell has 42 atoms, with a = 6.484, b = 12.526 and c = 13.656 Å, α = 97.1°, β = 103.7° and γ = 94.9°. Its volume is 25.274 Å³ per atom, 2.0% less than in r²SCAN+rVV10. This is the smallest cell with its shortest edges, and all directions below refer to it.

(This table is printed above, under “Molecular dynamics of Li4Fe2SnBr14, polymorph F2”.)

### Hops of an Li vacancy

Taking out one Li ion leaves a cell of charge -1, by the nominal charges, and that was given to the potential. The box was 2×2×1 cells, with 168 sites and a width of 12.5 Å. All energies are differences at one charge. In P-1 the cell's 8 Li sites are of 4 kinds, with 10 distinct hops of up to 6.5 Å. All were calculated. A longer hop, or a way through another element's sites, can be easier, so the barriers below are upper bounds in that respect.

For each hop both ends were relaxed, and a band of seven images between them was relaxed with its highest image climbing to the saddle, until no nudged force was over 0.03 eV/Å. Each band follows, with the moving ion's fractional coordinates. Energies are measured from the lowest point of all the bands, which is the vacancy's lowest form and can lie between two sites. A band can settle on a ridge or fail to converge, so those that failed, and those within 0.25 eV of the highest crossing, were tried twice more from other starts. The lowest is kept.

Hop 1 takes the ion from the site of atom 4 in cell [0 0 0] to that of atom 1. At the highest image its neighbours are Br at 2.34, Br at 2.44, Br at 2.54, Br at 2.75, Sn at 3.05, Fe at 3.72 Å. The tries that converged had saddles at 0.506, 0.508 and 0.508 eV.

| Path (Å) | x | y | z | Energy (eV) |
| --- | --- | --- | --- | --- |
| 0.00 | 0.720 | 0.250 | 0.539 | 0.111 |
| 0.54 | 0.686 | 0.238 | 0.548 | 0.139 |
| 1.08 | 0.645 | 0.224 | 0.568 | 0.283 |
| 1.62 | 0.610 | 0.210 | 0.594 | 0.454 |
| 2.15 | 0.574 | 0.197 | 0.621 | 0.506 |
| 2.77 | 0.502 | 0.205 | 0.639 | 0.486 |
| 3.39 | 0.424 | 0.222 | 0.647 | 0.311 |
| 4.02 | 0.350 | 0.236 | 0.659 | 0.074 |
| 4.65 | 0.304 | 0.251 | 0.672 | 0.004 |

Hop 2 takes the ion from the site of atom 7 in cell [1 0 1] to that of atom 6. At the highest image its neighbours are Br at 2.33, Br at 2.43, Br at 2.53, Br at 2.85, Sn at 3.08, Fe at 3.68 Å. The tries that converged had saddles at 0.551, 0.517 and 0.551 eV.

| Path (Å) | x | y | z | Energy (eV) |
| --- | --- | --- | --- | --- |
| 0.00 | 0.997 | 0.251 | 1.102 | 0.107 |
| 0.50 | 0.952 | 0.239 | 1.090 | 0.142 |
| 1.00 | 0.893 | 0.227 | 1.068 | 0.281 |
| 1.50 | 0.834 | 0.214 | 1.040 | 0.448 |
| 2.01 | 0.772 | 0.200 | 1.011 | 0.517 |
| 2.63 | 0.684 | 0.204 | 0.991 | 0.495 |
| 3.26 | 0.597 | 0.220 | 0.987 | 0.334 |
| 3.88 | 0.515 | 0.234 | 0.980 | 0.090 |
| 4.50 | 0.453 | 0.250 | 0.970 | 0.000 |

Hop 3 takes the ion from the site of atom 7 in cell [0 0 1] to that of atom 6. At the highest image its neighbours are Br at 2.34, Br at 2.45, Br at 2.56, Br at 2.75, Sn at 3.05, Fe at 3.71 Å. The tries that converged had saddles at 0.536, 0.512 and 0.535 eV.

| Path (Å) | x | y | z | Energy (eV) |
| --- | --- | --- | --- | --- |
| 0.00 | 0.019 | 0.250 | 1.102 | 0.108 |
| 0.54 | 0.061 | 0.260 | 1.092 | 0.151 |
| 1.07 | 0.103 | 0.271 | 1.071 | 0.302 |
| 1.59 | 0.137 | 0.286 | 1.046 | 0.467 |
| 2.11 | 0.170 | 0.302 | 1.021 | 0.512 |
| 2.72 | 0.243 | 0.293 | 1.004 | 0.486 |
| 3.32 | 0.319 | 0.278 | 0.995 | 0.307 |
| 3.91 | 0.388 | 0.264 | 0.983 | 0.081 |
| 4.49 | 0.432 | 0.249 | 0.969 | 0.000 |

Hop 4 takes the ion from the site of atom 8 in cell [−1 0 0] to that of atom 5. At the highest image its neighbours are Br at 2.34, Br at 2.44, Br at 2.52, Br at 2.79, Sn at 3.05, Fe at 3.73 Å. The tries that converged had saddles at 0.561, 0.526 and 0.527 eV.

| Path (Å) | x | y | z | Energy (eV) |
| --- | --- | --- | --- | --- |
| 0.00 | -0.284 | 0.750 | 0.328 | 0.003 |
| 0.62 | -0.231 | 0.732 | 0.334 | 0.081 |
| 1.25 | -0.149 | 0.716 | 0.341 | 0.331 |
| 1.88 | -0.062 | 0.700 | 0.346 | 0.503 |
| 2.53 | 0.032 | 0.693 | 0.365 | 0.526 |
| 3.03 | 0.090 | 0.708 | 0.394 | 0.476 |
| 3.53 | 0.148 | 0.723 | 0.422 | 0.313 |
| 4.05 | 0.210 | 0.735 | 0.447 | 0.161 |
| 4.58 | 0.264 | 0.752 | 0.461 | 0.111 |

Hop 5 takes the ion from the site of atom 8 in cell [0 0 0] to that of atom 3. At the highest image its neighbours are Br at 2.33, Br at 2.42, Br at 2.61, Br at 2.64, Sn at 3.00, Br at 3.66 Å. The tries that converged had saddles at 0.694, 0.710 and 0.714 eV.

| Path (Å) | x | y | z | Energy (eV) |
| --- | --- | --- | --- | --- |
| 0.00 | 0.701 | 0.749 | 0.320 | 0.108 |
| 0.59 | 0.682 | 0.741 | 0.290 | 0.186 |
| 1.17 | 0.650 | 0.733 | 0.252 | 0.397 |
| 1.76 | 0.602 | 0.718 | 0.213 | 0.631 |
| 2.35 | 0.555 | 0.705 | 0.172 | 0.694 |
| 2.93 | 0.565 | 0.720 | 0.136 | 0.636 |
| 3.51 | 0.575 | 0.734 | 0.101 | 0.404 |
| 4.09 | 0.570 | 0.742 | 0.066 | 0.192 |
| 4.67 | 0.562 | 0.750 | 0.038 | 0.109 |

Hop 6 takes the ion from the site of atom 6 in cell [0 0 −1] to that of atom 3. At the highest image its neighbours are Br at 2.41, Br at 2.42, Br at 2.43, Br at 3.63, Br at 3.71, Br at 3.72 Å. The tries that converged had saddles at 0.496, 0.496 and 0.496 eV.

| Path (Å) | x | y | z | Energy (eV) |
| --- | --- | --- | --- | --- |
| 0.00 | 0.442 | 0.251 | -0.032 | 0.109 |
| 0.91 | 0.448 | 0.317 | -0.025 | 0.293 |
| 1.81 | 0.464 | 0.389 | -0.015 | 0.496 |
| 2.59 | 0.479 | 0.449 | -0.006 | 0.414 |
| 3.37 | 0.504 | 0.508 | 0.001 | 0.344 |
| 4.15 | 0.525 | 0.568 | 0.009 | 0.453 |
| 4.94 | 0.540 | 0.631 | 0.018 | 0.475 |
| 5.74 | 0.553 | 0.693 | 0.026 | 0.244 |
| 6.52 | 0.558 | 0.749 | 0.032 | 0.108 |

Hop 7 takes the ion from the site of atom 1 in cell [−1 0 0] to that of atom 1. At the highest image its neighbours are Br at 2.32, Br at 2.33, Br at 2.40, Li at 2.44, Br at 2.90, Sn at 2.98 Å.

| Path (Å) | x | y | z | Energy (eV) |
| --- | --- | --- | --- | --- |
| 0.00 | -0.702 | 0.250 | 0.677 | 0.111 |
| 1.26 | -0.583 | 0.209 | 0.663 | 0.559 |
| 2.52 | -0.428 | 0.185 | 0.651 | 1.196 |
| 3.78 | -0.314 | 0.216 | 0.628 | 2.020 |
| 5.04 | -0.166 | 0.266 | 0.621 | 2.155 |
| 6.11 | -0.039 | 0.299 | 0.656 | 1.672 |
| 7.17 | 0.069 | 0.314 | 0.676 | 1.006 |
| 8.22 | 0.203 | 0.292 | 0.679 | 0.434 |
| 9.26 | 0.298 | 0.251 | 0.676 | 0.111 |

Hop 8 takes the ion from the site of atom 2 in cell [−1 0 0] to that of atom 2. At the highest image its neighbours are Br at 2.32, Br at 2.33, Li at 2.42, Br at 2.52, Br at 2.55, Fe at 2.88 Å.

| Path (Å) | x | y | z | Energy (eV) |
| --- | --- | --- | --- | --- |
| 0.00 | -0.013 | 0.748 | 0.891 | 0.000 |
| 1.09 | 0.106 | 0.725 | 0.898 | 0.352 |
| 2.19 | 0.243 | 0.702 | 0.901 | 0.932 |
| 3.28 | 0.371 | 0.721 | 0.930 | 1.621 |
| 4.37 | 0.510 | 0.752 | 0.959 | 1.744 |
| 5.54 | 0.636 | 0.785 | 0.935 | 1.567 |
| 6.69 | 0.743 | 0.803 | 0.914 | 0.896 |
| 7.83 | 0.881 | 0.776 | 0.905 | 0.322 |
| 8.97 | 0.989 | 0.750 | 0.892 | 0.000 |

Hop 9 takes the ion from the site of atom 3 in cell [−1 0 0] to that of atom 3. At the highest image its neighbours are Br at 2.31, Li at 2.36, Br at 2.36, Br at 2.55, Br at 2.60, Sn at 3.00 Å.

| Path (Å) | x | y | z | Energy (eV) |
| --- | --- | --- | --- | --- |
| 0.00 | -0.441 | 0.750 | 0.035 | 0.109 |
| 1.09 | -0.335 | 0.717 | 0.022 | 0.488 |
| 2.19 | -0.200 | 0.696 | 0.013 | 1.106 |
| 3.27 | -0.102 | 0.720 | -0.004 | 1.828 |
| 4.36 | 0.008 | 0.758 | -0.025 | 2.154 |
| 5.57 | 0.160 | 0.801 | 0.006 | 1.868 |
| 6.78 | 0.292 | 0.827 | 0.033 | 1.033 |
| 7.97 | 0.448 | 0.798 | 0.036 | 0.480 |
| 9.17 | 0.560 | 0.750 | 0.035 | 0.109 |

Hop 10 takes the ion from the site of atom 4 in cell [−1 0 0] to that of atom 4. At the highest image its neighbours are Br at 2.32, Br at 2.33, Li at 2.43, Br at 2.52, Br at 2.53, Fe at 2.89 Å.

| Path (Å) | x | y | z | Energy (eV) |
| --- | --- | --- | --- | --- |
| 0.00 | -0.275 | 0.250 | 0.534 | 0.003 |
| 1.13 | -0.159 | 0.222 | 0.540 | 0.338 |
| 2.28 | -0.014 | 0.198 | 0.543 | 0.929 |
| 3.44 | 0.121 | 0.216 | 0.572 | 1.641 |
| 4.59 | 0.270 | 0.248 | 0.603 | 1.750 |
| 5.70 | 0.385 | 0.278 | 0.580 | 1.591 |
| 6.80 | 0.487 | 0.295 | 0.557 | 0.938 |
| 7.91 | 0.618 | 0.270 | 0.548 | 0.346 |
| 9.01 | 0.724 | 0.250 | 0.533 | 0.003 |

A hop's forward barrier is its saddle less its start, and its backward one the saddle less its end. The last column is the furthest that any other atom ends from where it began, which is large when the hop rearranges its surroundings.

| Hop | Length (Å) | Start (eV) | Saddle (eV) | End (eV) | Forward (eV) | Back (eV) | Steps | Others move (Å) |
| --- | --- | --- | --- | --- | --- | --- | --- | --- |
| 1 | 3.72 | 0.111 | 0.506 | 0.004 | 0.395 | 0.502 | 81 | 0.11 |
| 2 | 3.72 | 0.107 | 0.517 | 0.000 | 0.410 | 0.517 | 51 | 0.11 |
| 3 | 3.73 | 0.108 | 0.512 | 0.000 | 0.404 | 0.511 | 57 | 0.09 |
| 4 | 3.73 | 0.003 | 0.526 | 0.111 | 0.523 | 0.415 | 50 | 0.10 |
| 5 | 3.90 | 0.108 | 0.694 | 0.109 | 0.586 | 0.584 | 62 | 0.11 |
| 6 | 6.18 | 0.109 | 0.496 | 0.108 | 0.387 | 0.387 | 47 | 0.11 |
| 7 | 6.48 | 0.111 | 2.155 | 0.111 | 2.044 | 2.044 | 73 | 0.13 |
| 8 | 6.48 | 0.000 | 1.744 | 0.000 | 1.744 | 1.744 | 260 | 0.15 |
| 9 | 6.48 | 0.109 | 2.154 | 0.109 | 2.045 | 2.045 | 48 | 0.14 |
| 10 | 6.48 | 0.003 | 1.750 | 0.003 | 1.747 | 1.747 | 188 | 0.15 |

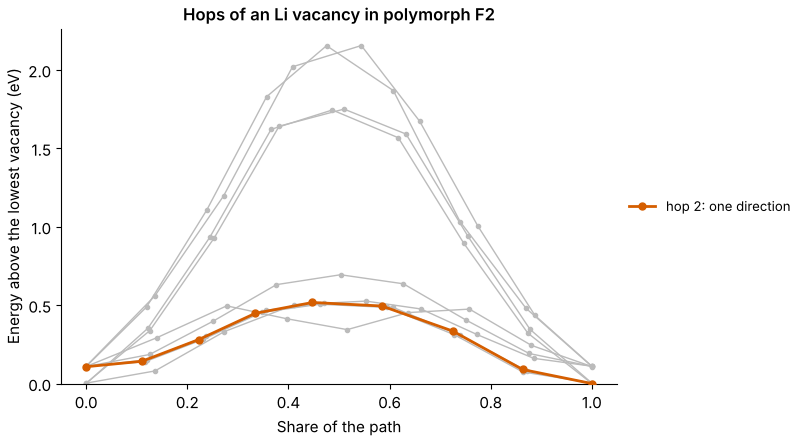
The energy along 10 hops of an Li vacancy in polymorph F2, with a point for each image of the band. The coloured ones are those that first open a way across the crystal.

The ends also give a vacancy's energy on each kind of site. Where the lowest and highest differ, the vacancy can relax in more than one way.

| Atoms | Lowest end (eV) | Highest end (eV) |
| --- | --- | --- |
| 2 and 7 | 0.000 | 0.000 |
| 4 and 5 | 0.003 | 0.004 |
| 3 and 6 | 0.107 | 0.109 |
| 1 and 8 | 0.109 | 0.111 |

An easy hop may only rattle a vacancy between two sites. So the hops and their copies under the symmetry were added in order of their saddles, until they joined a site to its own image in another cell. That saddle, measured from the lowest vacancy, is the barrier to crossing the crystal.

| Crosses | Barrier (eV) | Set by hop |
| --- | --- | --- |
| along [1 0 0] | 0.517 | 2 |

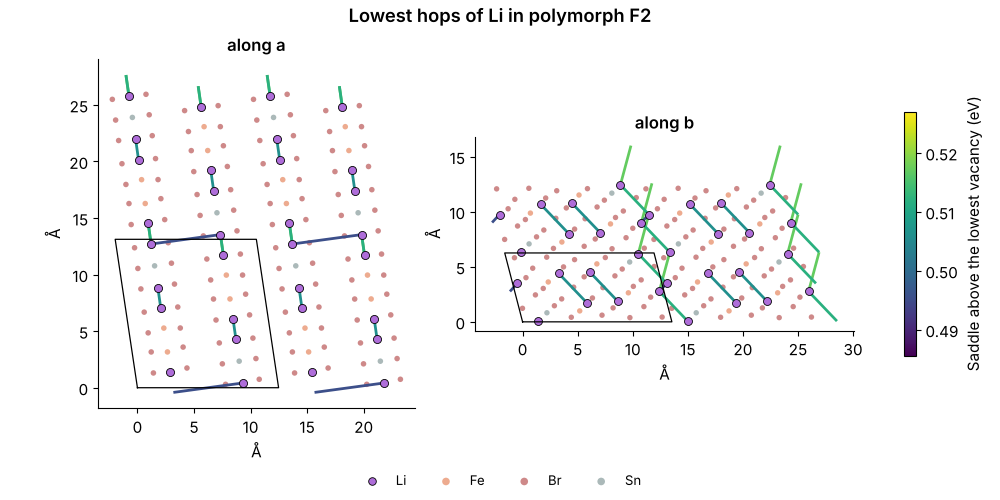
The Li sites of polymorph F2 (outlined) and the hops between them whose saddles lie at most 0.52 eV above the lowest vacancy, drawn as straight lines and coloured by that height. They cross the crystal along [1 0 0]. The black outline is the smallest cell (a, b, c = 6.48, 12.53, 13.66 Å; α, β, γ = 97°, 104°, 95°), whose axes needn't be the conventional cell's. Hops that overlap in projection may lie at different depths.

A vacancy's strain and charge reach its images, so the limiting hop was found again in 3×2×2 cells (504 sites, 18.8 Å wide). The largest of the changes in a hop's forward barrier, its backward barrier and its saddle's height above the band's lowest point is taken as the error, or 0.01 eV if it's less.

| Hop | The band's energies in the larger box (eV) | Forward and back there (eV) | In the first box (eV) |
| --- | --- | --- | --- |
| 2 | 0.000, 0.050, 0.200, 0.355, 0.398, 0.363, 0.180, -0.041, -0.112 | 0.398, 0.509 | 0.410, 0.517 |

An Li vacancy crosses the crystal along [1 0 0] over 0.52 ± 0.01 eV. The error is the change in the limiting hop's own barrier in a larger box,
  though a way in more directions may need an earlier row's hop too, and share its error. It leaves out any change in that hop's height above the lowest vacancy, and the potential's own error. No chain of the hops tried crosses it in another direction.

With no vacancies put in, no diffusion of Li through the framework was resolved in 40 ps at up to 600 K.

### Hops of a Br vacancy

Taking out one Br ion leaves a cell of charge +1, by the nominal charges, and that was given to the potential. The box was 2×2×1 cells, with 168 sites and a width of 12.5 Å. All energies are differences at one charge. In P-1 the cell's 28 Br sites are of 14 kinds, with 203 distinct hops of up to 6.5 Å. The shortest, and any others needed to join the sites, were calculated, 48 in all. A longer hop, or a way through another element's sites, can be easier, so the barriers below are upper bounds in that respect.

For each hop both ends were relaxed, and a band of seven images between them was relaxed with its highest image climbing to the saddle, until no nudged force was over 0.03 eV/Å. Each band follows, with the moving ion's fractional coordinates. Energies are measured from the lowest point of all the bands, which is the vacancy's lowest form and can lie between two sites. A band can settle on a ridge or fail to converge, so those that failed, and those within 0.25 eV of the highest crossing, were tried twice more from other starts. The lowest is kept.

Hop 1 takes the ion from the site of atom 29 in cell [0 0 0] to that of atom 28. At the highest image its neighbours are Fe at 2.43, Fe at 2.48, Li at 3.21, Br at 3.29, Br at 3.30, Br at 3.38 Å. The tries that converged had saddles at 0.710, 0.708 and 0.709 eV.

| Path (Å) | x | y | z | Energy (eV) |
| --- | --- | --- | --- | --- |
| 0.00 | 0.249 | 0.148 | 0.250 | 0.155 |
| 0.50 | 0.263 | 0.167 | 0.259 | 0.199 |
| 1.00 | 0.287 | 0.193 | 0.275 | 0.358 |
| 1.50 | 0.319 | 0.225 | 0.295 | 0.590 |
| 2.00 | 0.356 | 0.256 | 0.318 | 0.708 |
| 2.52 | 0.402 | 0.286 | 0.344 | 0.579 |
| 3.04 | 0.443 | 0.313 | 0.368 | 0.337 |
| 3.55 | 0.473 | 0.336 | 0.385 | 0.184 |
| 4.05 | 0.490 | 0.354 | 0.394 | 0.146 |

Hop 2 takes the ion from the site of atom 21 in cell [0 0 0] to that of atom 14. At the highest image its neighbours are Fe at 2.39, Fe at 2.55, Li at 3.19, Br at 3.25, Br at 3.36, Br at 3.49 Å. The tries that converged had saddles at 0.723, 0.641 and 0.726 eV.

| Path (Å) | x | y | z | Energy (eV) |
| --- | --- | --- | --- | --- |
| 0.00 | 0.068 | 0.645 | 0.721 | 0.157 |
| 0.58 | 0.082 | 0.663 | 0.717 | 0.233 |
| 1.16 | 0.105 | 0.678 | 0.710 | 0.411 |
| 1.74 | 0.135 | 0.701 | 0.694 | 0.563 |
| 2.32 | 0.164 | 0.731 | 0.674 | 0.641 |
| 2.93 | 0.185 | 0.772 | 0.658 | 0.551 |
| 3.55 | 0.196 | 0.812 | 0.647 | 0.375 |
| 4.18 | 0.192 | 0.833 | 0.640 | 0.234 |
| 4.83 | 0.195 | 0.853 | 0.636 | 0.151 |

Hop 3 takes the ion from the site of atom 38 in cell [1 0 0] to that of atom 36. At the highest image its neighbours are Fe at 2.31, Br at 3.30, Br at 3.35, Br at 3.44, Br at 3.45, Li at 3.65 Å. The tries that converged had saddles at 0.491, 0.494 and 0.491 eV.

| Path (Å) | x | y | z | Energy (eV) |
| --- | --- | --- | --- | --- |
| 0.00 | 1.101 | 0.371 | 0.534 | 0.151 |
| 0.51 | 1.083 | 0.376 | 0.511 | 0.195 |
| 1.02 | 1.065 | 0.385 | 0.480 | 0.318 |
| 1.53 | 1.049 | 0.392 | 0.446 | 0.440 |
| 2.03 | 1.031 | 0.394 | 0.411 | 0.491 |
| 2.54 | 1.006 | 0.390 | 0.374 | 0.430 |
| 3.05 | 0.975 | 0.380 | 0.341 | 0.238 |
| 3.57 | 0.955 | 0.371 | 0.308 | 0.043 |
| 4.07 | 0.950 | 0.367 | 0.286 | 0.002 |

Hop 4 takes the ion from the site of atom 23 in cell [0 0 0] to that of atom 14. At the highest image its neighbours are Fe at 2.32, Br at 3.33, Br at 3.35, Br at 3.41, Br at 3.41, Li at 3.53 Å. The tries that converged had saddles at 0.505, 0.505 and 0.500 eV.

| Path (Å) | x | y | z | Energy (eV) |
| --- | --- | --- | --- | --- |
| 0.00 | 0.362 | 0.870 | 0.891 | 0.158 |
| 0.52 | 0.336 | 0.873 | 0.872 | 0.185 |
| 1.04 | 0.309 | 0.881 | 0.842 | 0.296 |
| 1.56 | 0.287 | 0.887 | 0.807 | 0.430 |
| 2.09 | 0.267 | 0.890 | 0.770 | 0.500 |
| 2.61 | 0.246 | 0.887 | 0.733 | 0.433 |
| 3.14 | 0.221 | 0.878 | 0.699 | 0.228 |
| 3.67 | 0.211 | 0.869 | 0.665 | 0.041 |
| 4.22 | 0.213 | 0.866 | 0.642 | 0.002 |

Hop 5 takes the ion from the site of atom 29 in cell [0 0 0] to that of atom 25. At the highest image its neighbours are Fe at 2.31, Br at 3.35, Br at 3.37, Br at 3.41, Br at 3.41, Li at 3.56 Å. The tries that converged had saddles at 0.525, 0.526 and 0.524 eV.

| Path (Å) | x | y | z | Energy (eV) |
| --- | --- | --- | --- | --- |
| 0.00 | 0.236 | 0.136 | 0.253 | 0.002 |
| 0.50 | 0.258 | 0.133 | 0.275 | 0.038 |
| 1.00 | 0.281 | 0.125 | 0.304 | 0.211 |
| 1.52 | 0.289 | 0.116 | 0.336 | 0.440 |
| 2.05 | 0.301 | 0.111 | 0.372 | 0.524 |
| 2.57 | 0.318 | 0.113 | 0.408 | 0.458 |
| 3.08 | 0.332 | 0.118 | 0.444 | 0.316 |
| 3.59 | 0.339 | 0.125 | 0.477 | 0.191 |
| 4.10 | 0.335 | 0.129 | 0.500 | 0.147 |

Hop 6 takes the ion from the site of atom 33 in cell [0 0 0] to that of atom 16. At the highest image its neighbours are Fe at 2.31, Br at 3.29, Br at 3.34, Br at 3.43, Br at 3.46, Li at 3.68 Å. The tries that converged had saddles at 0.518, 0.520 and 0.519 eV.

| Path (Å) | x | y | z | Energy (eV) |
| --- | --- | --- | --- | --- |
| 0.00 | 0.497 | 0.634 | 0.609 | 0.001 |
| 0.53 | 0.511 | 0.631 | 0.629 | 0.043 |
| 1.06 | 0.522 | 0.621 | 0.660 | 0.250 |
| 1.59 | 0.524 | 0.610 | 0.692 | 0.452 |
| 2.11 | 0.536 | 0.606 | 0.728 | 0.518 |
| 2.63 | 0.555 | 0.608 | 0.765 | 0.461 |
| 3.15 | 0.575 | 0.615 | 0.801 | 0.330 |
| 3.66 | 0.590 | 0.624 | 0.835 | 0.200 |
| 4.19 | 0.596 | 0.629 | 0.859 | 0.157 |

Hop 7 takes the ion from the site of atom 23 in cell [0 0 0] to that of atom 16. At the highest image its neighbours are Fe at 2.33, Li at 2.45, Li at 3.33, Li at 3.33, Br at 3.35, Br at 3.36 Å. The tries that converged had saddles at 0.501, 0.501 and 0.501 eV.

| Path (Å) | x | y | z | Energy (eV) |
| --- | --- | --- | --- | --- |
| 0.00 | 0.374 | 0.857 | 0.899 | 0.001 |
| 0.51 | 0.387 | 0.836 | 0.897 | 0.040 |
| 1.03 | 0.415 | 0.808 | 0.896 | 0.192 |
| 1.54 | 0.450 | 0.778 | 0.893 | 0.403 |
| 2.04 | 0.487 | 0.746 | 0.890 | 0.501 |
| 2.53 | 0.524 | 0.717 | 0.885 | 0.395 |
| 3.01 | 0.556 | 0.688 | 0.880 | 0.192 |
| 3.50 | 0.582 | 0.662 | 0.874 | 0.043 |
| 4.00 | 0.593 | 0.641 | 0.869 | 0.001 |

Hop 8 takes the ion from the site of atom 27 in cell [0 0 0] to that of atom 22. At the highest image its neighbours are Fe at 2.33, Li at 2.44, Li at 3.31, Br at 3.35, Li at 3.36, Br at 3.36 Å. The tries that converged had saddles at 0.508, 0.508 and 0.507 eV.

| Path (Å) | x | y | z | Energy (eV) |
| --- | --- | --- | --- | --- |
| 0.00 | 0.888 | 0.642 | 0.458 | 0.003 |
| 0.41 | 0.881 | 0.656 | 0.460 | 0.023 |
| 0.81 | 0.863 | 0.677 | 0.461 | 0.113 |
| 1.22 | 0.838 | 0.700 | 0.462 | 0.271 |
| 1.62 | 0.809 | 0.725 | 0.465 | 0.436 |
| 2.03 | 0.779 | 0.750 | 0.468 | 0.507 |
| 2.68 | 0.730 | 0.790 | 0.474 | 0.339 |
| 3.35 | 0.691 | 0.828 | 0.482 | 0.083 |
| 4.02 | 0.669 | 0.858 | 0.488 | 0.002 |

Hop 9 takes the ion from the site of atom 38 in cell [0 0 0] to that of atom 28. At the highest image its neighbours are Fe at 2.32, Br at 3.34, Li at 3.36, Br at 3.38, Br at 3.45, Br at 3.48 Å. The tries that converged had saddles at 0.391, 0.392 and 0.392 eV.

| Path (Å) | x | y | z | Energy (eV) |
| --- | --- | --- | --- | --- |
| 0.00 | 0.103 | 0.371 | 0.539 | 0.156 |
| 0.45 | 0.134 | 0.374 | 0.531 | 0.177 |
| 0.91 | 0.182 | 0.380 | 0.520 | 0.253 |
| 1.36 | 0.230 | 0.386 | 0.505 | 0.343 |
| 1.83 | 0.278 | 0.390 | 0.488 | 0.391 |
| 2.43 | 0.343 | 0.389 | 0.466 | 0.337 |
| 3.04 | 0.405 | 0.382 | 0.445 | 0.190 |
| 3.65 | 0.457 | 0.373 | 0.420 | 0.068 |
| 4.27 | 0.491 | 0.364 | 0.400 | 0.002 |

Hop 10 takes the ion from the site of atom 21 in cell [0 0 0] to that of atom 16. At the highest image its neighbours are Fe at 2.31, Br at 3.35, Br at 3.35, Li at 3.39, Br at 3.46, Br at 3.49 Å. The tries that converged had saddles at 0.405, 0.405 and 0.407 eV.

| Path (Å) | x | y | z | Energy (eV) |
| --- | --- | --- | --- | --- |
| 0.00 | 0.070 | 0.637 | 0.724 | 0.002 |
| 0.62 | 0.122 | 0.630 | 0.741 | 0.069 |
| 1.25 | 0.197 | 0.621 | 0.764 | 0.192 |
| 1.89 | 0.282 | 0.615 | 0.785 | 0.348 |
| 2.52 | 0.373 | 0.614 | 0.807 | 0.405 |
| 2.99 | 0.438 | 0.617 | 0.825 | 0.354 |
| 3.45 | 0.500 | 0.622 | 0.842 | 0.258 |
| 3.91 | 0.561 | 0.627 | 0.855 | 0.175 |
| 4.38 | 0.599 | 0.629 | 0.863 | 0.151 |

Hop 11 takes the ion from the site of atom 24 in cell [0 0 0] to that of atom 23. At the highest image its neighbours are Fe at 2.32, Li at 3.34, Li at 3.37, Br at 3.37, Br at 3.38, Br at 3.40 Å. The tries that converged had saddles at 0.448, 0.450 and 0.449 eV.

| Path (Å) | x | y | z | Energy (eV) |
| --- | --- | --- | --- | --- |
| 0.00 | 0.754 | 0.860 | 0.756 | 0.001 |
| 0.47 | 0.734 | 0.864 | 0.770 | 0.052 |
| 0.94 | 0.704 | 0.873 | 0.792 | 0.147 |
| 1.40 | 0.666 | 0.878 | 0.812 | 0.264 |
| 1.86 | 0.622 | 0.882 | 0.830 | 0.386 |
| 2.33 | 0.573 | 0.884 | 0.847 | 0.448 |
| 2.97 | 0.503 | 0.882 | 0.869 | 0.376 |
| 3.62 | 0.429 | 0.876 | 0.887 | 0.223 |
| 4.28 | 0.362 | 0.870 | 0.897 | 0.147 |

Hop 12 takes the ion from the site of atom 22 in cell [−1 0 0] to that of atom 14. At the highest image its neighbours are Fe at 2.32, Li at 3.31, Br at 3.36, Br at 3.37, Br at 3.38, Li at 3.42 Å. The tries that converged had saddles at 0.421, 0.421 and 0.421 eV.

| Path (Å) | x | y | z | Energy (eV) |
| --- | --- | --- | --- | --- |
| 0.00 | -0.337 | 0.870 | 0.495 | 0.157 |
| 0.58 | -0.264 | 0.876 | 0.505 | 0.219 |
| 1.17 | -0.180 | 0.882 | 0.522 | 0.344 |
| 1.75 | -0.095 | 0.886 | 0.542 | 0.421 |
| 2.22 | -0.029 | 0.884 | 0.559 | 0.380 |
| 2.69 | 0.036 | 0.881 | 0.576 | 0.265 |
| 3.17 | 0.097 | 0.876 | 0.595 | 0.145 |
| 3.66 | 0.151 | 0.868 | 0.616 | 0.060 |
| 4.17 | 0.193 | 0.862 | 0.632 | 0.003 |

Hop 13 takes the ion from the site of atom 24 in cell [0 0 0] to that of atom 16. At the highest image its neighbours are Fe at 2.31, Li at 2.49, Br at 3.39, Br at 3.42, Li at 3.56, Fe at 3.57 Å. The tries that converged had saddles at 0.558, 0.556 and 0.558 eV.

| Path (Å) | x | y | z | Energy (eV) |
| --- | --- | --- | --- | --- |
| 0.00 | 0.767 | 0.858 | 0.765 | 0.002 |
| 0.68 | 0.754 | 0.845 | 0.770 | 0.132 |
| 1.37 | 0.731 | 0.825 | 0.775 | 0.287 |
| 2.06 | 0.705 | 0.788 | 0.789 | 0.465 |
| 2.75 | 0.678 | 0.745 | 0.807 | 0.556 |
| 3.43 | 0.653 | 0.708 | 0.830 | 0.461 |
| 4.09 | 0.633 | 0.678 | 0.848 | 0.325 |
| 4.73 | 0.630 | 0.660 | 0.860 | 0.210 |
| 5.38 | 0.619 | 0.638 | 0.865 | 0.148 |

Hop 14 takes the ion from the site of atom 24 in cell [−1 0 0] to that of atom 21. At the highest image its neighbours are Fe at 2.37, Li at 2.43, Br at 3.32, Fe at 3.34, Br at 3.38, Br at 3.42 Å. The tries that converged had saddles at 0.919, 0.923 and 0.918 eV.

| Path (Å) | x | y | z | Energy (eV) |
| --- | --- | --- | --- | --- |
| 0.00 | -0.225 | 0.857 | 0.756 | 0.151 |
| 0.68 | -0.213 | 0.843 | 0.760 | 0.227 |
| 1.35 | -0.192 | 0.816 | 0.764 | 0.417 |
| 2.01 | -0.151 | 0.779 | 0.767 | 0.726 |
| 2.66 | -0.095 | 0.744 | 0.766 | 0.918 |
| 3.33 | -0.036 | 0.710 | 0.759 | 0.750 |
| 4.00 | 0.019 | 0.684 | 0.749 | 0.424 |
| 4.69 | 0.041 | 0.660 | 0.737 | 0.219 |
| 5.38 | 0.051 | 0.641 | 0.726 | 0.147 |

Hop 15 takes the ion from the site of atom 37 in cell [−1 0 0] to that of atom 18. At the highest image its neighbours are Sn at 2.46, Br at 3.25, Br at 3.43, Br at 3.50, Br at 3.54, Li at 3.57 Å. The tries that converged had saddles at 0.421, 0.417 and 0.418 eV.

| Path (Å) | x | y | z | Energy (eV) |
| --- | --- | --- | --- | --- |
| 0.00 | -0.311 | 0.370 | 0.705 | 0.156 |
| 0.50 | -0.258 | 0.377 | 0.716 | 0.194 |
| 0.99 | -0.191 | 0.387 | 0.733 | 0.293 |
| 1.48 | -0.121 | 0.394 | 0.751 | 0.385 |
| 1.97 | -0.051 | 0.398 | 0.770 | 0.417 |
| 2.46 | 0.019 | 0.396 | 0.786 | 0.386 |
| 2.95 | 0.086 | 0.389 | 0.802 | 0.301 |
| 3.44 | 0.148 | 0.380 | 0.819 | 0.212 |
| 3.94 | 0.194 | 0.373 | 0.834 | 0.182 |

Hop 16 takes the ion from the site of atom 26 in cell [−1 0 0] to that of atom 18. At the highest image its neighbours are Sn at 2.46, Br at 3.23, Br at 3.42, Br at 3.48, Li at 3.48, Br at 3.52 Å. The tries that converged had saddles at 0.433, 0.430 and 0.430 eV.

| Path (Å) | x | y | z | Energy (eV) |
| --- | --- | --- | --- | --- |
| 0.00 | -0.182 | 0.370 | 0.970 | 0.158 |
| 0.51 | -0.136 | 0.377 | 0.960 | 0.196 |
| 1.01 | -0.081 | 0.386 | 0.946 | 0.300 |
| 1.51 | -0.026 | 0.393 | 0.930 | 0.394 |
| 2.02 | 0.029 | 0.395 | 0.912 | 0.430 |
| 2.49 | 0.080 | 0.392 | 0.896 | 0.396 |
| 2.95 | 0.128 | 0.386 | 0.879 | 0.309 |
| 3.41 | 0.169 | 0.379 | 0.861 | 0.222 |
| 3.87 | 0.202 | 0.373 | 0.845 | 0.192 |

Hop 17 takes the ion from the site of atom 35 in cell [1 0 0] to that of atom 19. At the highest image its neighbours are Sn at 2.47, Li at 3.38, Br at 3.39, Br at 3.43, Br at 3.45, Li at 3.46 Å. The tries that converged had saddles at 0.460, 0.454 and 0.462 eV.

| Path (Å) | x | y | z | Energy (eV) |
| --- | --- | --- | --- | --- |
| 0.00 | 1.050 | 0.130 | 0.937 | 0.140 |
| 0.50 | 0.995 | 0.124 | 0.930 | 0.176 |
| 1.00 | 0.925 | 0.116 | 0.918 | 0.281 |
| 1.50 | 0.852 | 0.111 | 0.902 | 0.400 |
| 2.00 | 0.778 | 0.110 | 0.884 | 0.454 |
| 2.49 | 0.709 | 0.112 | 0.866 | 0.407 |
| 2.98 | 0.643 | 0.117 | 0.848 | 0.307 |
| 3.47 | 0.584 | 0.124 | 0.828 | 0.224 |
| 3.97 | 0.541 | 0.130 | 0.810 | 0.198 |

Hop 18 takes the ion from the site of atom 19 in cell [0 0 0] to that of atom 13. At the highest image its neighbours are Sn at 2.47, Li at 3.36, Br at 3.39, Li at 3.39, Br at 3.41, Br at 3.45 Å. The tries that converged had saddles at 0.460, 0.462 and 0.460 eV.

| Path (Å) | x | y | z | Energy (eV) |
| --- | --- | --- | --- | --- |
| 0.00 | 0.535 | 0.130 | 0.798 | 0.183 |
| 0.49 | 0.562 | 0.124 | 0.778 | 0.218 |
| 0.97 | 0.601 | 0.118 | 0.756 | 0.311 |
| 1.44 | 0.647 | 0.113 | 0.738 | 0.414 |
| 1.91 | 0.696 | 0.112 | 0.720 | 0.460 |
| 2.42 | 0.753 | 0.113 | 0.703 | 0.402 |
| 2.92 | 0.811 | 0.118 | 0.689 | 0.281 |
| 3.42 | 0.871 | 0.125 | 0.678 | 0.176 |
| 3.92 | 0.919 | 0.130 | 0.672 | 0.142 |

Hop 19 takes the ion from the site of atom 27 in cell [−1 0 0] to that of atom 14. At the highest image its neighbours are Fe at 2.31, Li at 2.49, Br at 3.38, Br at 3.44, Li at 3.56, Fe at 3.58 Å. The tries that converged had saddles at 0.604, 0.606 and 0.603 eV.

| Path (Å) | x | y | z | Energy (eV) |
| --- | --- | --- | --- | --- |
| 0.00 | -0.083 | 0.638 | 0.461 | 0.157 |
| 0.65 | -0.065 | 0.661 | 0.471 | 0.234 |
| 1.31 | -0.045 | 0.683 | 0.489 | 0.366 |
| 1.96 | -0.002 | 0.713 | 0.517 | 0.515 |
| 2.62 | 0.049 | 0.750 | 0.549 | 0.603 |
| 3.31 | 0.100 | 0.793 | 0.578 | 0.496 |
| 3.99 | 0.144 | 0.829 | 0.601 | 0.310 |
| 4.67 | 0.175 | 0.846 | 0.612 | 0.121 |
| 5.34 | 0.197 | 0.860 | 0.624 | 0.002 |

Hop 20 takes the ion from the site of atom 23 in cell [0 0 0] to that of atom 21. At the highest image its neighbours are Fe at 2.31, Li at 2.50, Br at 3.41, Br at 3.41, Fe at 3.58, Li at 3.59 Å. The tries that converged had saddles at 0.593, 0.593 and 0.594 eV.

| Path (Å) | x | y | z | Energy (eV) |
| --- | --- | --- | --- | --- |
| 0.00 | 0.345 | 0.862 | 0.897 | 0.153 |
| 0.65 | 0.328 | 0.840 | 0.885 | 0.222 |
| 1.31 | 0.308 | 0.819 | 0.867 | 0.352 |
| 1.97 | 0.266 | 0.789 | 0.839 | 0.501 |
| 2.64 | 0.214 | 0.751 | 0.806 | 0.593 |
| 3.33 | 0.163 | 0.708 | 0.777 | 0.489 |
| 4.02 | 0.118 | 0.672 | 0.754 | 0.307 |
| 4.70 | 0.088 | 0.653 | 0.743 | 0.127 |
| 5.38 | 0.066 | 0.636 | 0.731 | 0.000 |

Hop 21 takes the ion from the site of atom 28 in cell [0 0 0] to that of atom 25. At the highest image its neighbours are Fe at 2.31, Li at 2.49, Br at 3.38, Br at 3.43, Fe at 3.57, Li at 3.57 Å. The tries that converged had saddles at 0.632, 0.633 and 0.632 eV.

| Path (Å) | x | y | z | Energy (eV) |
| --- | --- | --- | --- | --- |
| 0.00 | 0.505 | 0.363 | 0.408 | 0.002 |
| 0.68 | 0.491 | 0.346 | 0.414 | 0.129 |
| 1.35 | 0.468 | 0.327 | 0.420 | 0.332 |
| 2.02 | 0.442 | 0.292 | 0.433 | 0.528 |
| 2.68 | 0.415 | 0.250 | 0.449 | 0.632 |
| 3.35 | 0.391 | 0.212 | 0.471 | 0.536 |
| 4.01 | 0.372 | 0.181 | 0.490 | 0.374 |
| 4.66 | 0.367 | 0.160 | 0.503 | 0.226 |
| 5.31 | 0.357 | 0.136 | 0.508 | 0.155 |

Hop 22 takes the ion from the site of atom 28 in cell [0 0 0] to that of atom 17. At the highest image its neighbours are Fe at 2.38, Li at 2.42, Br at 3.32, Fe at 3.35, Br at 3.39, Br at 3.42 Å. The tries that converged had saddles at 0.924, 0.918 and 0.919 eV.

| Path (Å) | x | y | z | Energy (eV) |
| --- | --- | --- | --- | --- |
| 0.00 | 0.512 | 0.360 | 0.400 | 0.158 |
| 0.68 | 0.530 | 0.341 | 0.405 | 0.233 |
| 1.36 | 0.561 | 0.317 | 0.410 | 0.430 |
| 2.04 | 0.621 | 0.291 | 0.413 | 0.748 |
| 2.72 | 0.684 | 0.257 | 0.411 | 0.918 |
| 3.40 | 0.738 | 0.220 | 0.402 | 0.722 |
| 4.08 | 0.770 | 0.183 | 0.388 | 0.418 |
| 4.76 | 0.783 | 0.156 | 0.375 | 0.232 |
| 5.44 | 0.789 | 0.142 | 0.369 | 0.156 |

Hop 23 takes the ion from the site of atom 37 in cell [0 0 0] to that of atom 13. At the highest image its neighbours are Li at 2.48, Sn at 2.51, Li at 2.99, Br at 3.30, Br at 3.33, Br at 3.54 Å. The tries that converged had saddles at 0.792, 0.866 and 0.788 eV.

| Path (Å) | x | y | z | Energy (eV) |
| --- | --- | --- | --- | --- |
| 0.00 | 0.678 | 0.366 | 0.697 | 0.184 |
| 0.61 | 0.697 | 0.345 | 0.689 | 0.262 |
| 1.21 | 0.732 | 0.323 | 0.679 | 0.452 |
| 1.82 | 0.783 | 0.296 | 0.671 | 0.682 |
| 2.42 | 0.838 | 0.264 | 0.666 | 0.788 |
| 3.01 | 0.873 | 0.225 | 0.664 | 0.686 |
| 3.59 | 0.897 | 0.187 | 0.665 | 0.453 |
| 4.17 | 0.911 | 0.158 | 0.666 | 0.256 |
| 4.75 | 0.921 | 0.136 | 0.666 | 0.184 |

Hop 24 takes the ion from the site of atom 33 in cell [0 0 0] to that of atom 21. At the highest image its neighbours are Fe at 2.28, Br at 3.39, Br at 3.43, Li at 3.52, Br at 3.52, Br at 3.58 Å. The tries that converged had saddles at 0.647, 0.644 and 0.644 eV.

| Path (Å) | x | y | z | Energy (eV) |
| --- | --- | --- | --- | --- |
| 0.00 | 0.501 | 0.637 | 0.602 | 0.151 |
| 0.69 | 0.472 | 0.634 | 0.611 | 0.257 |
| 1.38 | 0.407 | 0.625 | 0.624 | 0.430 |
| 2.07 | 0.334 | 0.619 | 0.645 | 0.574 |
| 2.76 | 0.262 | 0.615 | 0.670 | 0.644 |
| 3.36 | 0.199 | 0.616 | 0.691 | 0.590 |
| 3.96 | 0.141 | 0.623 | 0.708 | 0.453 |
| 4.56 | 0.097 | 0.629 | 0.719 | 0.248 |
| 5.16 | 0.066 | 0.634 | 0.729 | 0.155 |

Hop 25 takes the ion from the site of atom 29 in cell [0 0 0] to that of atom 17. At the highest image its neighbours are Fe at 2.28, Br at 3.35, Li at 3.44, Br at 3.46, Br at 3.54, Br at 3.58 Å. The tries that converged had saddles at 0.667, 0.668 and 0.668 eV.

| Path (Å) | x | y | z | Energy (eV) |
| --- | --- | --- | --- | --- |
| 0.00 | 0.236 | 0.136 | 0.239 | 0.157 |
| 0.60 | 0.272 | 0.133 | 0.251 | 0.245 |
| 1.21 | 0.323 | 0.129 | 0.263 | 0.446 |
| 1.81 | 0.394 | 0.124 | 0.279 | 0.602 |
| 2.41 | 0.475 | 0.122 | 0.300 | 0.667 |
| 3.13 | 0.578 | 0.124 | 0.327 | 0.577 |
| 3.85 | 0.679 | 0.128 | 0.348 | 0.417 |
| 4.57 | 0.761 | 0.136 | 0.360 | 0.254 |
| 5.28 | 0.800 | 0.138 | 0.366 | 0.146 |

Hop 26 takes the ion from the site of atom 33 in cell [−1 0 0] to that of atom 21. At the highest image its neighbours are Fe at 2.28, Br at 3.35, Br at 3.44, Br at 3.50, Li at 3.51, Br at 3.54 Å. The tries that converged had saddles at 0.700, 0.700 and 0.701 eV.

| Path (Å) | x | y | z | Energy (eV) |
| --- | --- | --- | --- | --- |
| 0.00 | -0.504 | 0.634 | 0.596 | 0.151 |
| 0.61 | -0.462 | 0.628 | 0.603 | 0.253 |
| 1.22 | -0.408 | 0.622 | 0.612 | 0.475 |
| 1.83 | -0.332 | 0.616 | 0.628 | 0.635 |
| 2.44 | -0.246 | 0.615 | 0.649 | 0.700 |
| 3.12 | -0.150 | 0.619 | 0.675 | 0.624 |
| 3.79 | -0.056 | 0.625 | 0.698 | 0.468 |
| 4.48 | 0.022 | 0.634 | 0.712 | 0.276 |
| 5.17 | 0.063 | 0.638 | 0.723 | 0.156 |

Hop 27 takes the ion from the site of atom 24 in cell [−1 0 0] to that of atom 14. At the highest image its neighbours are Fe at 2.28, Br at 3.36, Li at 3.41, Br at 3.44, Br at 3.52, Br at 3.58 Å. The tries that converged had saddles at 0.693, 0.690 and 0.689 eV.

| Path (Å) | x | y | z | Energy (eV) |
| --- | --- | --- | --- | --- |
| 0.00 | -0.239 | 0.860 | 0.754 | 0.157 |
| 0.69 | -0.206 | 0.864 | 0.750 | 0.261 |
| 1.38 | -0.140 | 0.871 | 0.741 | 0.443 |
| 2.09 | -0.060 | 0.877 | 0.722 | 0.598 |
| 2.81 | 0.016 | 0.881 | 0.697 | 0.689 |
| 3.42 | 0.078 | 0.880 | 0.674 | 0.619 |
| 4.04 | 0.134 | 0.875 | 0.655 | 0.456 |
| 4.67 | 0.174 | 0.871 | 0.642 | 0.240 |
| 5.29 | 0.201 | 0.866 | 0.629 | 0.147 |

Hop 28 takes the ion from the site of atom 32 in cell [−1 0 0] to that of atom 15. At the highest image its neighbours are Li at 2.48, Sn at 2.51, Li at 2.98, Br at 3.30, Br at 3.33, Br at 3.54 Å. The tries that converged had saddles at 0.806, 0.807 and 0.812 eV.

| Path (Å) | x | y | z | Energy (eV) |
| --- | --- | --- | --- | --- |
| 0.00 | -0.060 | 0.865 | 0.056 | 0.193 |
| 0.58 | -0.054 | 0.840 | 0.049 | 0.272 |
| 1.17 | -0.046 | 0.810 | 0.039 | 0.476 |
| 1.75 | -0.030 | 0.773 | 0.029 | 0.707 |
| 2.34 | 0.002 | 0.733 | 0.020 | 0.806 |
| 2.96 | 0.060 | 0.701 | 0.017 | 0.692 |
| 3.58 | 0.117 | 0.675 | 0.017 | 0.454 |
| 4.20 | 0.160 | 0.653 | 0.021 | 0.263 |
| 4.81 | 0.185 | 0.633 | 0.023 | 0.198 |

Hop 29 takes the ion from the site of atom 40 in cell [0 0 0] to that of atom 15. At the highest image its neighbours are Sn at 2.48, Li at 2.48, Li at 3.14, Br at 3.27, Br at 3.35, Br at 3.51 Å. The tries that converged had saddles at 0.833, 0.822 and 0.825 eV.

| Path (Å) | x | y | z | Energy (eV) |
| --- | --- | --- | --- | --- |
| 0.00 | 0.475 | 0.862 | 0.189 | 0.193 |
| 0.57 | 0.463 | 0.841 | 0.177 | 0.250 |
| 1.12 | 0.446 | 0.812 | 0.161 | 0.445 |
| 1.67 | 0.422 | 0.777 | 0.140 | 0.694 |
| 2.23 | 0.387 | 0.740 | 0.116 | 0.822 |
| 2.82 | 0.334 | 0.708 | 0.086 | 0.695 |
| 3.42 | 0.281 | 0.679 | 0.060 | 0.419 |
| 4.02 | 0.237 | 0.655 | 0.040 | 0.207 |
| 4.62 | 0.207 | 0.633 | 0.029 | 0.141 |

Hop 30 takes the ion from the site of atom 37 in cell [0 0 0] to that of atom 19. At the highest image its neighbours are Li at 2.47, Sn at 2.48, Li at 3.19, Br at 3.29, Br at 3.36, Br at 3.50 Å. The tries that converged had saddles at 0.860, 0.818 and 0.820 eV.

| Path (Å) | x | y | z | Energy (eV) |
| --- | --- | --- | --- | --- |
| 0.00 | 0.660 | 0.367 | 0.703 | 0.141 |
| 0.59 | 0.641 | 0.346 | 0.709 | 0.200 |
| 1.19 | 0.613 | 0.322 | 0.720 | 0.396 |
| 1.80 | 0.582 | 0.293 | 0.738 | 0.670 |
| 2.42 | 0.554 | 0.259 | 0.759 | 0.818 |
| 2.97 | 0.536 | 0.223 | 0.773 | 0.700 |
| 3.52 | 0.526 | 0.188 | 0.784 | 0.446 |
| 4.09 | 0.521 | 0.159 | 0.793 | 0.244 |
| 4.65 | 0.517 | 0.137 | 0.798 | 0.182 |

Hop 31 takes the ion from the site of atom 18 in cell [1 0 0] to that of atom 13. At the highest image its neighbours are Sn at 2.47, Li at 2.48, Li at 3.22, Br at 3.27, Br at 3.36, Br at 3.47 Å. The tries that converged had saddles at 0.890, 0.888 and 0.873 eV.

| Path (Å) | x | y | z | Energy (eV) |
| --- | --- | --- | --- | --- |
| 0.00 | 1.214 | 0.367 | 0.833 | 0.184 |
| 0.56 | 1.200 | 0.347 | 0.822 | 0.231 |
| 1.12 | 1.179 | 0.317 | 0.804 | 0.425 |
| 1.70 | 1.149 | 0.280 | 0.782 | 0.718 |
| 2.30 | 1.110 | 0.241 | 0.756 | 0.873 |
| 2.86 | 1.061 | 0.210 | 0.728 | 0.734 |
| 3.42 | 1.013 | 0.181 | 0.703 | 0.449 |
| 3.99 | 0.972 | 0.155 | 0.684 | 0.228 |
| 4.57 | 0.945 | 0.134 | 0.671 | 0.157 |

Hop 32 takes the ion from the site of atom 35 in cell [1 0 0] to that of atom 13. At the highest image its neighbours are Sn at 2.47, Br at 3.29, Br at 3.39, Br at 3.43, Li at 3.44, Li at 3.44 Å. The tries that converged had saddles at 0.544, 0.545 and 0.544 eV.

| Path (Å) | x | y | z | Energy (eV) |
| --- | --- | --- | --- | --- |
| 0.00 | 1.065 | 0.130 | 0.935 | 0.184 |
| 0.51 | 1.067 | 0.123 | 0.908 | 0.228 |
| 1.02 | 1.060 | 0.115 | 0.874 | 0.342 |
| 1.52 | 1.046 | 0.109 | 0.839 | 0.476 |
| 2.03 | 1.028 | 0.107 | 0.802 | 0.544 |
| 2.54 | 1.011 | 0.110 | 0.766 | 0.488 |
| 3.06 | 0.990 | 0.116 | 0.731 | 0.354 |
| 3.58 | 0.963 | 0.125 | 0.699 | 0.238 |
| 4.09 | 0.937 | 0.132 | 0.674 | 0.198 |

Hop 33 takes the ion from the site of atom 35 in cell [0 0 0] to that of atom 18. At the highest image its neighbours are Sn at 2.47, Li at 2.47, Li at 3.28, Br at 3.30, Br at 3.37, Br at 3.47 Å. The tries that converged had saddles at 0.891, 0.874 and 0.873 eV.

| Path (Å) | x | y | z | Energy (eV) |
| --- | --- | --- | --- | --- |
| 0.00 | 0.077 | 0.134 | 0.939 | 0.159 |
| 0.56 | 0.093 | 0.154 | 0.934 | 0.218 |
| 1.13 | 0.119 | 0.180 | 0.924 | 0.416 |
| 1.72 | 0.148 | 0.210 | 0.908 | 0.706 |
| 2.33 | 0.176 | 0.244 | 0.888 | 0.873 |
| 2.88 | 0.195 | 0.280 | 0.874 | 0.744 |
| 3.45 | 0.208 | 0.315 | 0.862 | 0.465 |
| 4.01 | 0.215 | 0.345 | 0.851 | 0.255 |
| 4.58 | 0.220 | 0.367 | 0.844 | 0.199 |

Hop 34 takes the ion from the site of atom 39 in cell [0 0 0] to that of atom 15. At the highest image its neighbours are Sn at 2.46, Br at 3.21, Br at 3.38, Br at 3.40, Li at 3.54, Br at 3.54 Å. The tries that converged had saddles at 0.540, 0.540 and 0.538 eV.

| Path (Å) | x | y | z | Energy (eV) |
| --- | --- | --- | --- | --- |
| 0.00 | 0.328 | 0.630 | 0.296 | 0.192 |
| 0.74 | 0.314 | 0.618 | 0.256 | 0.285 |
| 1.48 | 0.287 | 0.605 | 0.205 | 0.467 |
| 2.20 | 0.259 | 0.600 | 0.153 | 0.538 |
| 2.61 | 0.247 | 0.604 | 0.124 | 0.501 |
| 3.03 | 0.236 | 0.610 | 0.096 | 0.409 |
| 3.45 | 0.224 | 0.618 | 0.069 | 0.293 |
| 3.88 | 0.208 | 0.626 | 0.045 | 0.207 |
| 4.32 | 0.197 | 0.631 | 0.029 | 0.182 |

Hop 35 takes the ion from the site of atom 19 in cell [0 0 0] to that of atom 18. At the highest image its neighbours are Li at 2.36, Li at 2.36, Sn at 3.34, Br at 3.45, Br at 3.48, Sn at 3.48 Å. The tries that converged had saddles at 1.130, 1.129 and 1.130 eV.

| Path (Å) | x | y | z | Energy (eV) |
| --- | --- | --- | --- | --- |
| 0.00 | 0.504 | 0.141 | 0.806 | 0.156 |
| 0.58 | 0.490 | 0.159 | 0.808 | 0.197 |
| 1.17 | 0.467 | 0.186 | 0.813 | 0.371 |
| 1.77 | 0.423 | 0.214 | 0.817 | 0.779 |
| 2.38 | 0.358 | 0.232 | 0.820 | 1.129 |
| 3.05 | 0.297 | 0.266 | 0.825 | 0.830 |
| 3.73 | 0.266 | 0.306 | 0.831 | 0.456 |
| 4.39 | 0.248 | 0.338 | 0.834 | 0.200 |
| 5.06 | 0.233 | 0.362 | 0.837 | 0.141 |

Hop 36 takes the ion from the site of atom 38 in cell [1 0 0] to that of atom 27. At the highest image its neighbours are Br at 3.17, Br at 3.19, Br at 3.49, Br at 3.49, Li at 3.75, Li at 3.86 Å. The tries that converged had saddles at 1.375, 1.376 and 1.384 eV.

| Path (Å) | x | y | z | Energy (eV) |
| --- | --- | --- | --- | --- |
| 0.00 | 1.096 | 0.373 | 0.542 | 0.001 |
| 0.68 | 1.079 | 0.388 | 0.532 | 0.043 |
| 1.35 | 1.052 | 0.425 | 0.509 | 0.535 |
| 2.00 | 1.025 | 0.462 | 0.506 | 1.296 |
| 2.64 | 0.996 | 0.505 | 0.498 | 1.375 |
| 3.28 | 0.968 | 0.545 | 0.493 | 1.202 |
| 3.91 | 0.941 | 0.583 | 0.488 | 0.349 |
| 4.53 | 0.918 | 0.614 | 0.466 | 0.032 |
| 5.15 | 0.904 | 0.626 | 0.458 | 0.002 |

Hop 37 takes the ion from the site of atom 26 in cell [0 0 −1] to that of atom 20. At the highest image its neighbours are Li at 2.36, Li at 2.54, Fe at 3.28, Br at 3.34, Br at 3.43, Br at 3.44 Å. The tries that converged had saddles at 1.246, 1.245 and 1.245 eV.

| Path (Å) | x | y | z | Energy (eV) |
| --- | --- | --- | --- | --- |
| 0.00 | 0.796 | 0.372 | -0.024 | 0.001 |
| 0.75 | 0.747 | 0.366 | -0.013 | 0.228 |
| 1.51 | 0.697 | 0.372 | 0.022 | 0.942 |
| 2.28 | 0.639 | 0.370 | 0.059 | 1.245 |
| 2.84 | 0.596 | 0.365 | 0.082 | 1.045 |
| 3.41 | 0.536 | 0.368 | 0.098 | 0.720 |
| 3.97 | 0.475 | 0.371 | 0.110 | 0.421 |
| 4.53 | 0.420 | 0.372 | 0.121 | 0.237 |
| 5.09 | 0.392 | 0.375 | 0.132 | 0.193 |

Hop 38 takes the ion from the site of atom 40 in cell [−1 0 0] to that of atom 34. At the highest image its neighbours are Li at 2.35, Li at 2.56, Br at 3.38, Sn at 3.42, Br at 3.48, Br at 3.57 Å. The tries that converged had saddles at 1.387, 1.388 and 1.387 eV.

| Path (Å) | x | y | z | Energy (eV) |
| --- | --- | --- | --- | --- |
| 0.00 | -0.512 | 0.870 | 0.200 | 0.184 |
| 0.73 | -0.459 | 0.866 | 0.213 | 0.398 |
| 1.47 | -0.362 | 0.873 | 0.225 | 1.100 |
| 2.21 | -0.257 | 0.873 | 0.238 | 1.387 |
| 2.78 | -0.179 | 0.869 | 0.249 | 1.167 |
| 3.37 | -0.105 | 0.873 | 0.271 | 0.778 |
| 3.95 | -0.039 | 0.875 | 0.295 | 0.434 |
| 4.51 | 0.019 | 0.875 | 0.318 | 0.206 |
| 5.07 | 0.067 | 0.875 | 0.335 | 0.140 |

Hop 39 takes the ion from the site of atom 40 in cell [0 −1 0] to that of atom 30. At the highest image its neighbours are Br at 2.92, Li at 3.23, Br at 3.41, Br at 3.59, Br at 3.67, Br at 3.71 Å. The tries that converged had saddles at 1.449, 1.448 and 1.448 eV.

| Path (Å) | x | y | z | Energy (eV) |
| --- | --- | --- | --- | --- |
| 0.00 | 0.485 | -0.129 | 0.196 | 0.002 |
| 0.72 | 0.467 | -0.110 | 0.172 | 0.127 |
| 1.44 | 0.468 | -0.077 | 0.141 | 0.985 |
| 2.14 | 0.485 | -0.044 | 0.114 | 1.390 |
| 2.85 | 0.506 | 0.004 | 0.100 | 1.448 |
| 3.43 | 0.530 | 0.042 | 0.112 | 1.238 |
| 4.02 | 0.562 | 0.079 | 0.115 | 0.489 |
| 4.61 | 0.611 | 0.109 | 0.105 | 0.199 |
| 5.21 | 0.641 | 0.128 | 0.100 | 0.141 |

Hop 40 takes the ion from the site of atom 39 in cell [0 0 0] to that of atom 27. At the highest image its neighbours are Li at 2.36, Li at 2.54, Fe at 3.28, Br at 3.32, Br at 3.43, Br at 3.45 Å. The tries that converged had saddles at 1.211, 1.211 and 1.210 eV.

| Path (Å) | x | y | z | Energy (eV) |
| --- | --- | --- | --- | --- |
| 0.00 | 0.337 | 0.628 | 0.300 | 0.002 |
| 0.77 | 0.400 | 0.633 | 0.313 | 0.214 |
| 1.56 | 0.488 | 0.627 | 0.347 | 0.918 |
| 2.35 | 0.586 | 0.628 | 0.385 | 1.210 |
| 2.90 | 0.652 | 0.633 | 0.409 | 1.019 |
| 3.44 | 0.724 | 0.631 | 0.424 | 0.708 |
| 3.99 | 0.794 | 0.628 | 0.435 | 0.416 |
| 4.54 | 0.859 | 0.627 | 0.444 | 0.230 |
| 5.08 | 0.900 | 0.625 | 0.454 | 0.182 |

Hop 41 takes the ion from the site of atom 31 in cell [0 0 0] to that of atom 15. At the highest image its neighbours are Li at 2.35, Li at 2.58, Sn at 3.38, Br at 3.41, Br at 3.45, Br at 3.46 Å. The tries that converged had saddles at 1.462, 1.460 and 1.461 eV.

| Path (Å) | x | y | z | Energy (eV) |
| --- | --- | --- | --- | --- |
| 0.00 | 0.775 | 0.627 | 0.158 | 0.192 |
| 0.75 | 0.728 | 0.634 | 0.140 | 0.390 |
| 1.52 | 0.629 | 0.629 | 0.126 | 1.142 |
| 2.29 | 0.519 | 0.630 | 0.112 | 1.460 |
| 2.88 | 0.441 | 0.634 | 0.100 | 1.215 |
| 3.46 | 0.367 | 0.631 | 0.079 | 0.813 |
| 4.04 | 0.301 | 0.627 | 0.055 | 0.445 |
| 4.63 | 0.239 | 0.626 | 0.033 | 0.206 |
| 5.21 | 0.195 | 0.625 | 0.023 | 0.158 |

Hop 42 takes the ion from the site of atom 34 in cell [1 0 0] to that of atom 22. At the highest image its neighbours are Li at 2.37, Li at 2.53, Br at 3.31, Fe at 3.35, Br at 3.46, Br at 3.53 Å. The tries that converged had saddles at 1.165, 1.167 and 1.165 eV.

| Path (Å) | x | y | z | Energy (eV) |
| --- | --- | --- | --- | --- |
| 0.00 | 1.058 | 0.871 | 0.333 | 0.001 |
| 0.58 | 1.028 | 0.869 | 0.343 | 0.104 |
| 1.15 | 0.993 | 0.876 | 0.368 | 0.641 |
| 1.72 | 0.955 | 0.882 | 0.397 | 1.005 |
| 2.31 | 0.912 | 0.881 | 0.425 | 1.165 |
| 2.97 | 0.860 | 0.875 | 0.452 | 0.932 |
| 3.65 | 0.788 | 0.878 | 0.468 | 0.563 |
| 4.32 | 0.712 | 0.877 | 0.479 | 0.279 |
| 4.98 | 0.654 | 0.875 | 0.490 | 0.183 |

Hop 43 takes the ion from the site of atom 22 in cell [0 −1 0] to that of atom 13. At the highest image its neighbours are Li at 2.49, Fe at 3.37, Br at 3.39, Br at 3.44, Br at 3.57, Br at 3.61 Å. The tries that converged had saddles at 1.415, 1.502 and 1.413 eV.

| Path (Å) | x | y | z | Energy (eV) |
| --- | --- | --- | --- | --- |
| 0.00 | 0.656 | -0.126 | 0.492 | 0.184 |
| 0.77 | 0.677 | -0.111 | 0.503 | 0.231 |
| 1.53 | 0.726 | -0.077 | 0.528 | 0.494 |
| 2.29 | 0.781 | -0.038 | 0.559 | 0.962 |
| 3.05 | 0.811 | 0.010 | 0.577 | 1.413 |
| 3.78 | 0.856 | 0.054 | 0.608 | 1.148 |
| 4.51 | 0.889 | 0.093 | 0.642 | 0.404 |
| 5.24 | 0.920 | 0.120 | 0.658 | 0.032 |
| 5.97 | 0.932 | 0.129 | 0.664 | 0.002 |

Hop 44 takes the ion from the site of atom 26 in cell [−1 0 −1] to that of atom 15. At the highest image its neighbours are Br at 3.24, Br at 3.24, Br at 3.49, Br at 3.49, Li at 3.63, Li at 3.65 Å.

| Path (Å) | x | y | z | Energy (eV) |
| --- | --- | --- | --- | --- |
| 0.00 | -0.193 | 0.374 | -0.023 | 0.192 |
| 0.66 | -0.161 | 0.389 | -0.023 | 0.239 |
| 1.31 | -0.095 | 0.421 | -0.022 | 0.610 |
| 1.95 | -0.045 | 0.461 | -0.010 | 1.518 |
| 2.59 | -0.001 | 0.499 | 0.000 | 1.728 |
| 3.23 | 0.043 | 0.538 | 0.009 | 1.536 |
| 3.87 | 0.092 | 0.578 | 0.022 | 0.632 |
| 4.53 | 0.160 | 0.610 | 0.023 | 0.243 |
| 5.20 | 0.193 | 0.627 | 0.023 | 0.193 |

Hop 45 takes the ion from the site of atom 31 in cell [0 0 0] to that of atom 20. At the highest image its neighbours are Br at 3.03, Br at 3.38, Br at 3.51, Br at 3.55, Fe at 3.63, Li at 3.71 Å. The tries that converged had saddles at 1.510, 1.509 and 1.510 eV.

| Path (Å) | x | y | z | Energy (eV) |
| --- | --- | --- | --- | --- |
| 0.00 | 0.777 | 0.626 | 0.161 | 0.002 |
| 0.63 | 0.757 | 0.602 | 0.164 | 0.207 |
| 1.24 | 0.706 | 0.567 | 0.165 | 1.030 |
| 1.85 | 0.665 | 0.529 | 0.165 | 1.431 |
| 2.45 | 0.610 | 0.489 | 0.159 | 1.509 |
| 3.04 | 0.572 | 0.455 | 0.159 | 1.277 |
| 3.65 | 0.515 | 0.421 | 0.153 | 0.550 |
| 4.25 | 0.443 | 0.393 | 0.139 | 0.249 |
| 4.87 | 0.393 | 0.372 | 0.133 | 0.157 |

Hop 46 takes the ion from the site of atom 39 in cell [0 0 0] to that of atom 20. At the highest image its neighbours are Br at 3.20, Br at 3.30, Br at 3.40, Br at 3.48, Li at 3.67, Li at 3.79 Å. The tries that converged had saddles at 1.549, 1.547 and 1.548 eV.

| Path (Å) | x | y | z | Energy (eV) |
| --- | --- | --- | --- | --- |
| 0.00 | 0.332 | 0.626 | 0.300 | 0.002 |
| 0.67 | 0.336 | 0.612 | 0.284 | 0.045 |
| 1.32 | 0.336 | 0.581 | 0.251 | 0.367 |
| 1.97 | 0.346 | 0.540 | 0.229 | 1.271 |
| 2.62 | 0.359 | 0.501 | 0.214 | 1.547 |
| 3.28 | 0.376 | 0.461 | 0.198 | 1.395 |
| 3.93 | 0.393 | 0.422 | 0.181 | 0.551 |
| 4.56 | 0.390 | 0.390 | 0.150 | 0.223 |
| 5.21 | 0.391 | 0.374 | 0.135 | 0.182 |

Hop 47 takes the ion from the site of atom 35 in cell [0 0 −1] to that of atom 30. At the highest image its neighbours are Li at 2.37, Li at 2.54, Br at 3.30, Fe at 3.32, Br at 3.45, Br at 3.53 Å. The tries that converged had saddles at 1.172, 1.172 and 1.171 eV.

| Path (Å) | x | y | z | Energy (eV) |
| --- | --- | --- | --- | --- |
| 0.00 | 0.075 | 0.129 | -0.058 | 0.001 |
| 0.62 | 0.116 | 0.130 | -0.048 | 0.092 |
| 1.24 | 0.181 | 0.123 | -0.023 | 0.645 |
| 1.84 | 0.252 | 0.117 | 0.006 | 1.012 |
| 2.44 | 0.325 | 0.119 | 0.034 | 1.171 |
| 3.11 | 0.407 | 0.125 | 0.062 | 0.926 |
| 3.77 | 0.493 | 0.123 | 0.077 | 0.557 |
| 4.42 | 0.576 | 0.125 | 0.088 | 0.286 |
| 5.06 | 0.639 | 0.126 | 0.098 | 0.199 |

Hop 48 takes the ion from the site of atom 35 in cell [0 0 0] to that of atom 19. At the highest image its neighbours are Li at 2.35, Li at 2.56, Br at 3.37, Sn at 3.40, Br at 3.47, Br at 3.54 Å. The tries that converged had saddles at 1.426, 1.426 and 1.427 eV.

| Path (Å) | x | y | z | Energy (eV) |
| --- | --- | --- | --- | --- |
| 0.00 | 0.070 | 0.124 | 0.943 | 0.140 |
| 0.57 | 0.102 | 0.125 | 0.926 | 0.215 |
| 1.15 | 0.139 | 0.125 | 0.903 | 0.456 |
| 1.73 | 0.181 | 0.128 | 0.880 | 0.802 |
| 2.30 | 0.233 | 0.132 | 0.859 | 1.192 |
| 2.88 | 0.299 | 0.129 | 0.847 | 1.426 |
| 3.64 | 0.394 | 0.130 | 0.834 | 1.129 |
| 4.39 | 0.479 | 0.135 | 0.823 | 0.395 |
| 5.11 | 0.517 | 0.131 | 0.807 | 0.198 |

A hop's forward barrier is its saddle less its start, and its backward one the saddle less its end. The last column is the furthest that any other atom ends from where it began, which is large when the hop rearranges its surroundings.

| Hop | Length (Å) | Start (eV) | Saddle (eV) | End (eV) | Forward (eV) | Back (eV) | Steps | Others move (Å) |
| --- | --- | --- | --- | --- | --- | --- | --- | --- |
| 1 | 3.47 | 0.155 | 0.708 | 0.146 | 0.553 | 0.562 | 52 | 0.44 |
| 2 | 3.48 | 0.157 | 0.641 | 0.151 | 0.484 | 0.489 | 95 | 0.44 |
| 3 | 3.58 | 0.151 | 0.491 | 0.002 | 0.340 | 0.490 | 46 | 0.60 |
| 4 | 3.58 | 0.158 | 0.500 | 0.002 | 0.342 | 0.499 | 74 | 0.59 |
| 5 | 3.58 | 0.002 | 0.524 | 0.147 | 0.522 | 0.377 | 51 | 0.59 |
| 6 | 3.59 | 0.001 | 0.518 | 0.157 | 0.517 | 0.361 | 45 | 0.60 |
| 7 | 3.60 | 0.001 | 0.501 | 0.001 | 0.499 | 0.500 | 46 | 0.64 |
| 8 | 3.60 | 0.003 | 0.507 | 0.002 | 0.504 | 0.505 | 58 | 0.63 |
| 9 | 3.62 | 0.156 | 0.391 | 0.002 | 0.235 | 0.389 | 52 | 0.61 |
| 10 | 3.62 | 0.002 | 0.405 | 0.151 | 0.403 | 0.254 | 54 | 0.62 |
| 11 | 3.63 | 0.001 | 0.448 | 0.147 | 0.448 | 0.301 | 59 | 0.62 |
| 12 | 3.63 | 0.157 | 0.421 | 0.003 | 0.264 | 0.418 | 48 | 0.62 |
| 13 | 3.64 | 0.002 | 0.556 | 0.148 | 0.554 | 0.409 | 59 | 0.61 |
| 14 | 3.64 | 0.151 | 0.918 | 0.147 | 0.766 | 0.770 | 75 | 0.50 |
| 15 | 3.65 | 0.156 | 0.417 | 0.182 | 0.261 | 0.235 | 42 | 0.54 |
| 16 | 3.65 | 0.158 | 0.430 | 0.192 | 0.272 | 0.238 | 48 | 0.54 |
| 17 | 3.65 | 0.140 | 0.454 | 0.198 | 0.314 | 0.256 | 41 | 0.54 |
| 18 | 3.65 | 0.183 | 0.460 | 0.142 | 0.276 | 0.318 | 46 | 0.54 |
| 19 | 3.65 | 0.157 | 0.603 | 0.002 | 0.446 | 0.601 | 66 | 0.62 |
| 20 | 3.65 | 0.153 | 0.593 | 0.000 | 0.440 | 0.593 | 50 | 0.65 |
| 21 | 3.66 | 0.002 | 0.632 | 0.155 | 0.630 | 0.477 | 53 | 0.66 |
| 22 | 3.66 | 0.158 | 0.918 | 0.156 | 0.760 | 0.762 | 62 | 0.52 |
| 23 | 3.66 | 0.184 | 0.788 | 0.184 | 0.604 | 0.604 | 106 | 0.58 |
| 24 | 3.66 | 0.151 | 0.644 | 0.155 | 0.492 | 0.489 | 66 | 0.55 |
| 25 | 3.66 | 0.157 | 0.667 | 0.146 | 0.510 | 0.521 | 66 | 0.55 |
| 26 | 3.66 | 0.151 | 0.700 | 0.156 | 0.548 | 0.544 | 53 | 0.56 |
| 27 | 3.67 | 0.157 | 0.689 | 0.147 | 0.531 | 0.541 | 76 | 0.55 |
| 28 | 3.67 | 0.193 | 0.806 | 0.198 | 0.613 | 0.608 | 95 | 0.58 |
| 29 | 3.67 | 0.193 | 0.822 | 0.141 | 0.629 | 0.682 | 56 | 0.60 |
| 30 | 3.68 | 0.141 | 0.818 | 0.182 | 0.678 | 0.636 | 81 | 0.61 |
| 31 | 3.68 | 0.184 | 0.873 | 0.157 | 0.689 | 0.715 | 66 | 0.62 |
| 32 | 3.68 | 0.184 | 0.544 | 0.198 | 0.361 | 0.346 | 57 | 0.55 |
| 33 | 3.69 | 0.159 | 0.873 | 0.199 | 0.715 | 0.675 | 71 | 0.60 |
| 34 | 3.70 | 0.192 | 0.538 | 0.182 | 0.346 | 0.356 | 60 | 0.56 |
| 35 | 3.77 | 0.156 | 1.129 | 0.141 | 0.973 | 0.988 | 56 | 0.39 |
| 36 | 3.78 | 0.001 | 1.375 | 0.002 | 1.373 | 1.373 | 64 | 0.48 |
| 37 | 3.79 | 0.001 | 1.245 | 0.193 | 1.243 | 1.052 | 87 | 0.51 |
| 38 | 3.79 | 0.184 | 1.387 | 0.140 | 1.203 | 1.246 | 82 | 0.43 |
| 39 | 3.80 | 0.002 | 1.448 | 0.141 | 1.446 | 1.307 | 85 | 0.49 |
| 40 | 3.80 | 0.002 | 1.210 | 0.182 | 1.207 | 1.028 | 88 | 0.51 |
| 41 | 3.80 | 0.192 | 1.460 | 0.158 | 1.268 | 1.302 | 102 | 0.43 |
| 42 | 3.80 | 0.001 | 1.165 | 0.183 | 1.163 | 0.982 | 71 | 0.54 |
| 43 | 3.80 | 0.184 | 1.413 | 0.002 | 1.229 | 1.411 | 114 | 0.50 |
| 44 | 3.81 | 0.192 | 1.728 | 0.193 | 1.536 | 1.535 | 60 | 0.39 |
| 45 | 3.81 | 0.002 | 1.509 | 0.157 | 1.507 | 1.353 | 51 | 0.50 |
| 46 | 3.81 | 0.002 | 1.547 | 0.182 | 1.545 | 1.365 | 60 | 0.48 |
| 47 | 3.81 | 0.001 | 1.171 | 0.199 | 1.170 | 0.972 | 89 | 0.53 |
| 48 | 3.82 | 0.140 | 1.426 | 0.198 | 1.286 | 1.228 | 87 | 0.45 |

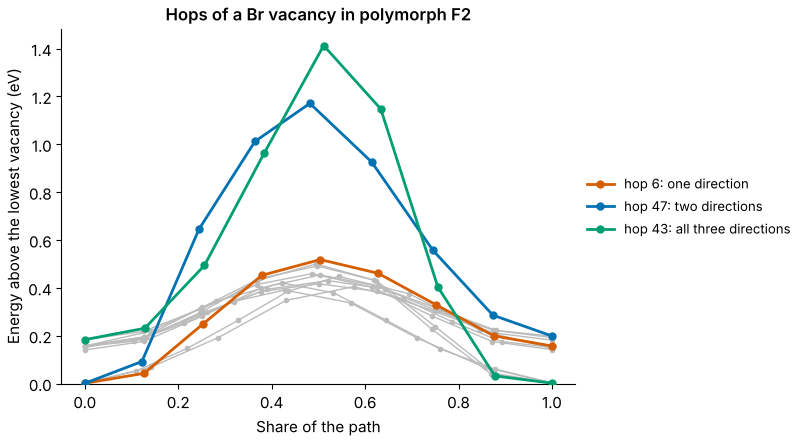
The energy along the ten lowest hops of a Br vacancy in polymorph F2, and 3 more that open a way across, with a point for each image of the band. The coloured ones are those that first open a way across the crystal.

The ends also give a vacancy's energy on each kind of site. Where the lowest and highest differ, the vacancy can relax in more than one way.

| Atoms | Lowest end (eV) | Highest end (eV) |
| --- | --- | --- |
| 23 and 30 | 0.000 | 0.002 |
| 27 and 38 | 0.001 | 0.002 |
| 16 and 20 | 0.001 | 0.002 |
| 22 and 25 | 0.001 | 0.003 |
| 19 and 40 | 0.140 | 0.142 |
| 24 and 29 | 0.146 | 0.148 |
| 21 and 36 | 0.151 | 0.153 |
| 28 and 33 | 0.155 | 0.157 |
| 18 and 31 | 0.156 | 0.159 |
| 14 and 17 | 0.157 | 0.158 |
| 37 and 39 | 0.182 | 0.184 |
| 13 and 34 | 0.183 | 0.184 |
| 15 and 26 | 0.192 | 0.193 |
| 32 and 35 | 0.198 | 0.199 |

An easy hop may only rattle a vacancy between two sites. So the hops and their copies under the symmetry were added in order of their saddles, until they joined a site to its own image in another cell. That saddle, measured from the lowest vacancy, is the barrier to crossing the crystal.

| Crosses | Barrier (eV) | Set by hop |
| --- | --- | --- |
| along [1 0 0] | 0.518 | 6 |
| within the (0 1 0) planes | 1.171 | 47 |
| in all three directions | 1.413 | 43 |

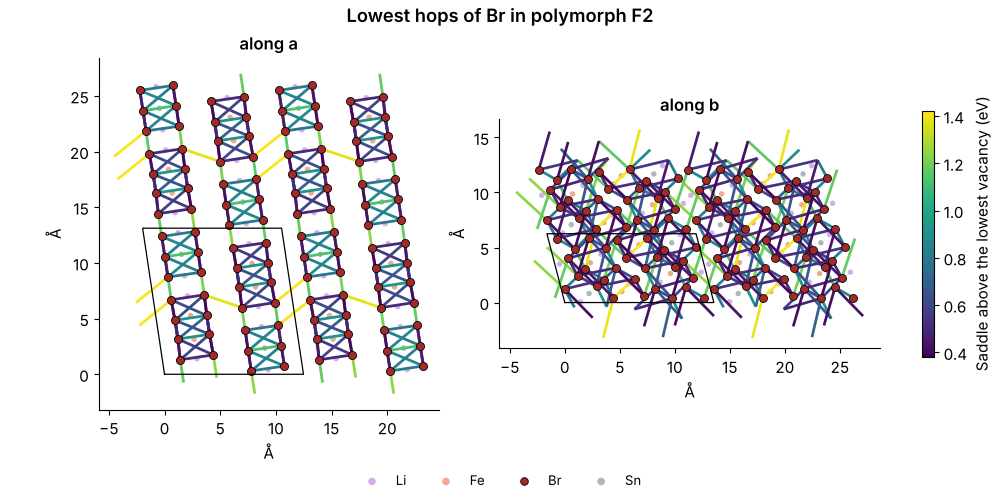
The Br sites of polymorph F2 (outlined) and the hops between them whose saddles lie at most 1.41 eV above the lowest vacancy, drawn as straight lines and coloured by that height. They cross the crystal in all three directions. The black outline is the smallest cell (a, b, c = 6.48, 12.53, 13.66 Å; α, β, γ = 97°, 104°, 95°), whose axes needn't be the conventional cell's. Hops that overlap in projection may lie at different depths.

A vacancy's strain and charge reach its images, so the limiting hops were found again in 3×2×2 cells (504 sites, 18.8 Å wide). The largest of the changes in a hop's forward barrier, its backward barrier and its saddle's height above the band's lowest point is taken as the error, or 0.01 eV if it's less.

| Hop | The band's energies in the larger box (eV) | Forward and back there (eV) | In the first box (eV) |
| --- | --- | --- | --- |
| 6 | 0.000, 0.041, 0.232, 0.420, 0.492, 0.446, 0.323, 0.193, 0.144 | 0.492, 0.348 | 0.517, 0.361 |
| 43 | 0.000, 0.046, 0.289, 1.035, 1.300, 1.223, 0.930, -0.005, -0.199 | 1.300, 1.499 | 1.229, 1.411 |
| 47 | 0.000, 0.070, 0.584, 0.979, 1.165, 0.946, 0.587, 0.311, 0.219 | 1.165, 0.946 | 1.170, 0.972 |

A Br vacancy crosses the crystal along [1 0 0] over 0.52 ± 0.03 eV, within the (0 1 0) planes over 1.17 ± 0.03 eV and in all three directions over 1.41 ± 0.09 eV. The error is the change in the limiting hop's own barrier in a larger box,
  though a way in more directions may need an earlier row's hop too, and share its error. It leaves out any change in that hop's height above the lowest vacancy, and the potential's own error.

With no vacancies put in, no diffusion of Br through the framework was resolved in 40 ps at up to 600 K.

### Diffusion of Li with vacancies

A perfect crystal this small has no vacancies, so 1 of its 48 Li ions was taken out, at random, and the cell was given a charge of -1. That stands for a doped sample whose dopants don't trap the vacancies. Each run had the lattice of the perfect crystal at its temperature, settled for 10 ps and was followed for 120 ps. D is a sixth of the slope of the mean squared displacement, between a tenth and four tenths of the run, with an error from resampling the ions. A hop is a move of over 1.8 Å in 2 ps. A run counts if under a tenth of the other atoms ended over 2 Å from where they began, and either D is over three times its error with ten ions beyond 2 Å, or over twice its error with five beyond 6 Å.

| Time (ps) | 430 K (Å²) | 470 K (Å²) | 520 K (Å²) | 560 K (Å²) | 600 K (Å²) |
| --- | --- | --- | --- | --- | --- |
| 0.1 | 0.324 | 0.357 | 0.406 | 0.449 | 0.493 |
| 0.2 | 0.336 | 0.377 | 0.441 | 0.499 | 0.566 |
| 0.3 | 0.395 | 0.442 | 0.511 | 0.588 | 0.667 |
| 0.6 | 0.387 | 0.440 | 0.522 | 0.620 | 0.709 |
| 1.1 | 0.410 | 0.481 | 0.588 | 0.682 | 0.785 |
| 2.0 | 0.387 | 0.468 | 0.597 | 0.711 | 0.825 |
| 3.6 | 0.393 | 0.462 | 0.608 | 0.669 | 0.875 |
| 6.6 | 0.387 | 0.478 | 0.667 | 0.716 | 1.016 |
| 12.0 | 0.398 | 0.529 | 0.792 | 0.828 | 1.154 |
| 18.0 | 0.391 | 0.572 | 0.863 | 0.893 | 1.301 |
| 24.0 | 0.403 | 0.603 | 0.942 | 0.974 | 1.453 |
| 30.0 | 0.399 | 0.625 | 1.038 | 0.972 | 1.654 |
| 36.0 | 0.383 | 0.649 | 1.157 | 1.038 | 1.827 |
| 42.0 | 0.396 | 0.658 | 1.234 | 1.144 | 1.987 |
| 48.0 | 0.417 | 0.640 | 1.433 | 1.052 | 2.190 |

| T (K) | Hops | Ions beyond 2 Å | Beyond 6 Å | Other atoms moved (%) | D (cm²/s) |
| --- | --- | --- | --- | --- | --- |
| 430 | 4 | 1 | 0 | 0 | not resolved |
| 470 | 7 | 1 | 0 | 0 | not resolved |
| 520 | 8 | 23 | 0 | 50 | not given |
| 560 | 27 | 3 | 1 | 0 | not resolved |
| 600 | 36 | 5 | 2 | 0 | not resolved |

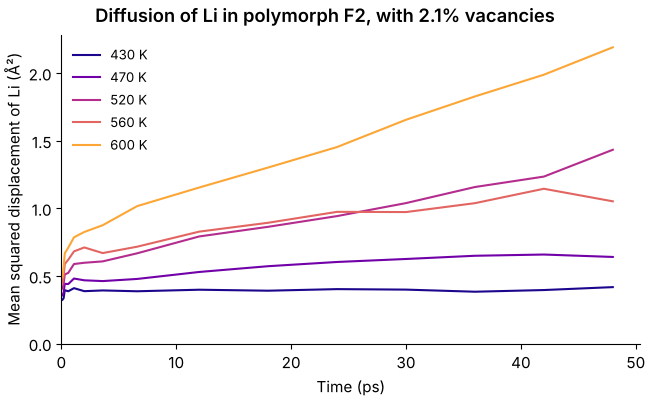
The mean squared displacement of Li in polymorph F2 with 2.1% of its sites empty.

With 1 vacancy on 48 Li sites (2.1%), no run gave a diffusion coefficient. At 430, 470, 560 and 600 K too little motion was seen in 120 ps. At 520 K a tenth or more of the other atoms moved too. The number of vacancies was chosen and not calculated, and an undoped crystal would usually have far fewer and conduct less.

Further known sources of error: forms, sites, paths or phases that the search missed.

